# Simulated properties of Ge2Bi3Sb3F32, polymorph F1

The nominal charges in Ge2Bi3Sb3F32 are Ge +4, Bi +3, Sb +5 and F -1. A structure search gave the polymorphs and their orderings their names. “The learned potential” is the interatomic potential of that search. Our DFT code, like VASP, is a plane-wave DFT code. These logs supplement a report on the compound, whose other calculations supply the inputs that aren't derived here.

F1-1, one ordering of polymorph F1, as relaxed in r²SCAN+rVV10 with no U, in fractional coordinates:
P1; a 8.358, b 9.135, c 9.168, α 80.2, β 70.2, γ 64.1
Ge 0.765 0.356 0.115
Ge 0.547 0.087 0.734
Bi 0.591 0.467 0.572
Bi 0.866 0.046 0.370
Bi 0.664 0.706 0.904
Sb 0.428 0.940 0.342
Sb 0.127 0.785 0.940
Sb 0.064 0.520 0.498
F 0.827 0.247 0.955
F 0.977 0.930 0.110
F 0.308 0.178 0.797
F 0.337 0.809 0.964
F 0.049 0.721 0.389
F 0.196 0.947 0.334
F 0.292 0.494 0.527
F 0.684 0.470 0.291
F 0.646 0.548 0.754
F 0.828 0.569 0.464
F 0.932 0.655 0.679
F 0.566 0.272 0.764
F 0.969 0.215 0.178
F 0.882 0.487 0.009
F 0.415 0.110 0.198
F 0.908 0.773 0.934
F 0.284 0.634 0.776
F 0.559 0.513 0.070
F 0.803 0.993 0.644
F 0.668 0.907 0.349
F 0.552 0.789 0.176
F 0.581 0.995 0.916
F 0.300 0.072 0.513
F 0.848 0.249 0.485
F 0.165 0.610 0.081
F 0.557 0.169 0.533
F 0.193 0.397 0.322
F 0.560 0.891 0.694
F 0.444 0.753 0.478
F 0.037 0.351 0.633
F 0.102 0.953 0.793
F 0.655 0.226 0.243
Ge has 6 F at 1.72–1.86 Å; Bi has 8 or 9 F at 2.19–2.59 Å (uncounted ones from 2.68); Sb has 6 F at 1.85–1.95 Å.
By those neighbours, no two Ge share an anion; the Bi polyhedra share corners with one another and form isolated groups; no two Sb share an anion. All the bonds between cations and anions together form a three-dimensional network.

A calculation below may use another cell or other axes, or relax the structure again.

## Charges and bonding of Ge2Bi3Sb3F32 in polymorph F1

Values are for ordering F1-1 (P1) alone. It stands for 100% of this polymorph's weight at 300 K, which includes any orderings that have no DFT of their own.

Bader's analysis divides space at the surfaces across which the electron density has no gradient, so that each nucleus has a basin. The basins were found in the density of all electrons, rebuilt from the projector-augmented waves, with the weights of Yu and Trinkle in critic2. The smooth valence density was then added up in them, since a grid can't resolve the cusps at the nuclei.

The cell has 40 atoms, and these vectors in Å, which fix the axes x, y and z and all fractional coordinates: a₁ = (8.3585, 0.0086, 0.0072); a₂ = (3.9876, 8.2192, 0.0086); a₃ = (3.0905, 0.2299, 8.6288). The density is that of r²SCAN+rVV10 in VASP at 600 eV, on a 3×3×3 mesh of k-points, and is tabulated on a grid of 120×144×144 points.

```
       N       E                     dE             d eps       ncg     rms          rms(c)
DAV:   1    -0.468502429056E+03   -0.46850E+03   -0.74845E+00 10744   0.345E+01    0.428E+00
DAV:   2    -0.468555326915E+03   -0.52898E-01   -0.17257E+00 11744   0.140E+01    0.225E+00
DAV:   3    -0.468568961011E+03   -0.13634E-01   -0.29919E-01 11760   0.564E+00    0.166E+00
DAV:   4    -0.468576053965E+03   -0.70930E-02   -0.63217E-02 11680   0.293E+00    0.883E-01
DAV:   5    -0.468578737937E+03   -0.26840E-02   -0.19378E-02 10632   0.171E+00    0.213E-01
DAV:   6    -0.468579388456E+03   -0.65052E-03   -0.82276E-03 11264   0.983E-01    0.177E-01
DAV:   7    -0.468579643132E+03   -0.25468E-03   -0.28019E-03 10856   0.519E-01    0.125E-01
DAV:   8    -0.468579724754E+03   -0.81622E-04   -0.10538E-03  9824   0.246E-01    0.648E-02
DAV:   9    -0.468579748055E+03   -0.23301E-04   -0.23251E-04  7296   0.202E-01    0.216E-02
DAV:  10    -0.468579744488E+03    0.35675E-05   -0.86788E-05  6424   0.101E-01
   1 F= -.46857974E+03 E0= -.46857974E+03  d E =-.902370E-37
```

This is critic2's table, with the atoms in order of atomic number. Volumes are in bohr³, each of 0.14818 Å³. The last column has the valence electrons in each basin, and the columns cp, ncp and mult, which label the sites, aren't used. Nor are Pop and Lap, the sums of the whole density and its Laplacian, which the cusps spoil.

```
* Integrated atomic properties
# Integrable properties 1 to 4
# Id   cp   ncp   Name  Z   mult     Volume            Pop             Lap          electrons
  1    1    1      F    9   --   1.24288711E+02  9.65080829E+00 -4.53527059E-02  7.69821971E+00
  2    2    2      F    9   --   1.01290082E+02  9.80507419E+00 -3.76385352E-01  7.72326611E+00
  3    3    3      F    9   --   1.36360319E+02  9.67645635E+00  6.35451918E-01  7.68819691E+00
  4    4    4      F    9   --   1.02564122E+02  9.69208669E+00 -3.65111442E+00  7.72616286E+00
  5    5    5      F    9   --   1.07945993E+02  9.83679370E+00 -6.46626131E-01  7.71019075E+00
  6    6    6      F    9   --   1.09926551E+02  9.70669905E+00  9.93823031E+00  7.72912376E+00
  7    7    7      F    9   --   1.09367685E+02  9.93816880E+00  1.20460218E+01  7.72376813E+00
  8    8    8      F    9   --   9.57677380E+01  9.81491651E+00 -1.27371843E+00  7.74759741E+00
  9    9    9      F    9   --   9.40623470E+01  9.69753097E+00  3.39731164E-02  7.73660263E+00
  10   10   10     F    9   --   9.78942304E+01  9.72998548E+00 -5.30521537E+00  7.72060575E+00
  11   11   11     F    9   --   9.54166837E+01  9.75610049E+00 -6.30371261E-01  7.72081330E+00
  12   12   12     F    9   --   1.15534585E+02  9.84493841E+00  1.72657636E+00  7.72461494E+00
  13   13   13     F    9   --   1.12689720E+02  9.73449733E+00  4.23599792E-01  7.71606971E+00
  14   14   14     F    9   --   1.15301781E+02  9.79039949E+00  1.47625405E-01  7.72071271E+00
  15   15   15     F    9   --   1.25896340E+02  9.63253271E+00  4.58089453E-02  7.64885854E+00
  16   16   16     F    9   --   9.95295065E+01  9.70080876E+00  1.80384301E+01  7.72252963E+00
  17   17   17     F    9   --   1.10210162E+02  9.76371363E+00  1.41623552E-01  7.72150922E+00
  18   18   18     F    9   --   1.08436506E+02  9.89593409E+00 -4.85065809E-01  7.72230274E+00
  19   19   19     F    9   --   9.95390247E+01  9.76714253E+00 -2.77145479E-01  7.72967398E+00
  20   20   20     F    9   --   1.00186089E+02  9.71911746E+00  1.90195164E+00  7.72007262E+00
  21   21   21     F    9   --   1.00579286E+02  9.68373895E+00 -9.60555095E-03  7.71925725E+00
  22   22   22     F    9   --   1.01993546E+02  9.71584284E+00 -7.22586863E-01  7.72182395E+00
  23   23   23     F    9   --   1.04791918E+02  9.67271282E+00  3.89256475E-01  7.65542859E+00
  24   24   24     F    9   --   9.90913225E+01  9.71475157E+00 -8.69175919E-02  7.71810295E+00
  25   25   25     F    9   --   1.31750190E+02  9.62444755E+00  2.37533213E-01  7.65703518E+00
  26   26   26     F    9   --   8.26891114E+01  9.72230028E+00 -5.56730915E+00  7.74060803E+00
  27   27   27     F    9   --   1.23649128E+02  9.62310383E+00 -1.51877035E-01  7.64914737E+00
  28   28   28     F    9   --   9.43177079E+01  9.75600990E+00  4.09479516E-01  7.74403855E+00
  29   29   29     F    9   --   1.02517404E+02  9.69381180E+00  4.78197869E-01  7.71957114E+00
  30   30   30     F    9   --   1.09715197E+02  9.62847682E+00 -2.15698484E-01  7.65356358E+00
  31   31   31     F    9   --   1.23252080E+02  9.61847266E+00 -6.94120088E-01  7.64305455E+00
  32   32   32     F    9   --   9.55520468E+01  9.69831203E+00  2.26843229E-01  7.71953000E+00
  33   33   33     Ge   32  --   3.81937392E+01  2.84344288E+01  2.19372805E-01  1.12245295E+01
  34   34   34     Ge   32  --   3.80212600E+01  2.78700351E+01 -2.53970398E+00  1.12268625E+01
  35   35   35     Sb   51  --   5.67196988E+01  4.58972136E+01 -1.11186254E+01  1.16415370E+01
  36   36   36     Sb   51  --   5.67013158E+01  4.59678973E+01 -8.40819737E+00  1.16383147E+01
  37   37   37     Sb   51  --   5.70279591E+01  4.60146363E+01 -7.27441681E-01  1.16476010E+01
  38   38   38     Bi   83  --   1.08943901E+02  7.72375995E+01  5.89443589E-01  1.46393844E+01
  39   39   39     Bi   83  --   1.06937043E+02  7.77896452E+01  4.23204290E-01  1.46563417E+01
  40   40   40     Bi   83  --   1.02457102E+02  7.56044856E+01 -5.11954584E+00  1.46333817E+01
------------------------------------------------------------------------------------------------
  Sum                            3.99710913E+03  7.36121627E+02  1.03952402E-11  3.48000005E+02
```

critic2 took 9.6 s, reading the grids included, with 16 threads (AMD EPYC).

The basins hold 348.000 of the cell's 348 valence electrons, and fill 592.31 of its 592.31 Å³. An atom's charge is the valence count that the calculation gives it, less the electrons N in its basin. Its radius is that of a sphere of the basin's volume.

| Site | Atoms | Fractional position | Valence | N | Charge (e) | Volume (Å³) | Radius (Å) |
| --- | --- | --- | --- | --- | --- | --- | --- |
| Ge1 | 1 | 0.765 0.356 0.115 | 14 | 11.225 | +2.775 | 5.66 | 1.11 |
| Ge2 | 1 | 0.547 0.087 0.734 | 14 | 11.227 | +2.773 | 5.63 | 1.10 |
| Bi1 | 1 | 0.591 0.467 0.572 | 17 | 14.639 | +2.361 | 16.14 | 1.57 |
| Bi2 | 1 | 0.866 0.046 0.370 | 17 | 14.656 | +2.344 | 15.85 | 1.56 |
| Bi3 | 1 | 0.664 0.706 0.904 | 17 | 14.633 | +2.367 | 15.18 | 1.54 |
| Sb1 | 1 | 0.428 0.940 0.342 | 15 | 11.642 | +3.358 | 8.41 | 1.26 |
| Sb2 | 1 | 0.127 0.785 0.940 | 15 | 11.638 | +3.362 | 8.40 | 1.26 |
| Sb3 | 1 | 0.064 0.520 0.498 | 15 | 11.648 | +3.352 | 8.45 | 1.26 |
| F1 | 1 | 0.827 0.247 0.955 | 7 | 7.698 | -0.698 | 18.42 | 1.64 |
| F2 | 1 | 0.977 0.930 0.110 | 7 | 7.723 | -0.723 | 15.01 | 1.53 |
| F3 | 1 | 0.308 0.178 0.797 | 7 | 7.688 | -0.688 | 20.21 | 1.69 |
| F4 | 1 | 0.337 0.809 0.964 | 7 | 7.726 | -0.726 | 15.20 | 1.54 |
| F5 | 1 | 0.049 0.721 0.389 | 7 | 7.710 | -0.710 | 16.00 | 1.56 |
| F6 | 1 | 0.196 0.947 0.334 | 7 | 7.729 | -0.729 | 16.29 | 1.57 |
| F7 | 1 | 0.292 0.494 0.527 | 7 | 7.724 | -0.724 | 16.21 | 1.57 |
| F8 | 1 | 0.684 0.470 0.291 | 7 | 7.748 | -0.748 | 14.19 | 1.50 |
| F9 | 1 | 0.646 0.548 0.754 | 7 | 7.737 | -0.737 | 13.94 | 1.49 |
| F10 | 1 | 0.828 0.569 0.464 | 7 | 7.721 | -0.721 | 14.51 | 1.51 |
| F11 | 1 | 0.932 0.655 0.679 | 7 | 7.721 | -0.721 | 14.14 | 1.50 |
| F12 | 1 | 0.566 0.272 0.764 | 7 | 7.725 | -0.725 | 17.12 | 1.60 |
| F13 | 1 | 0.969 0.215 0.178 | 7 | 7.716 | -0.716 | 16.70 | 1.59 |
| F14 | 1 | 0.882 0.487 0.009 | 7 | 7.721 | -0.721 | 17.09 | 1.60 |
| F15 | 1 | 0.415 0.110 0.198 | 7 | 7.649 | -0.649 | 18.66 | 1.65 |
| F16 | 1 | 0.907 0.773 0.934 | 7 | 7.723 | -0.723 | 14.75 | 1.52 |
| F17 | 1 | 0.284 0.634 0.776 | 7 | 7.721 | -0.721 | 16.33 | 1.57 |
| F18 | 1 | 0.559 0.513 0.070 | 7 | 7.722 | -0.722 | 16.07 | 1.57 |
| F19 | 1 | 0.803 0.993 0.644 | 7 | 7.730 | -0.730 | 14.75 | 1.52 |
| F20 | 1 | 0.668 0.907 0.349 | 7 | 7.720 | -0.720 | 14.85 | 1.52 |
| F21 | 1 | 0.552 0.789 0.176 | 7 | 7.719 | -0.719 | 14.90 | 1.53 |
| F22 | 1 | 0.581 0.995 0.916 | 7 | 7.722 | -0.722 | 15.11 | 1.53 |
| F23 | 1 | 0.300 0.072 0.513 | 7 | 7.655 | -0.655 | 15.53 | 1.55 |
| F24 | 1 | 0.848 0.249 0.485 | 7 | 7.718 | -0.718 | 14.68 | 1.52 |
| F25 | 1 | 0.165 0.610 0.081 | 7 | 7.657 | -0.657 | 19.52 | 1.67 |
| F26 | 1 | 0.557 0.169 0.533 | 7 | 7.741 | -0.741 | 12.25 | 1.43 |
| F27 | 1 | 0.193 0.397 0.322 | 7 | 7.649 | -0.649 | 18.32 | 1.64 |
| F28 | 1 | 0.560 0.891 0.694 | 7 | 7.744 | -0.744 | 13.98 | 1.49 |
| F29 | 1 | 0.444 0.753 0.478 | 7 | 7.720 | -0.720 | 15.19 | 1.54 |
| F30 | 1 | 0.037 0.351 0.633 | 7 | 7.654 | -0.654 | 16.26 | 1.57 |
| F31 | 1 | 0.102 0.953 0.793 | 7 | 7.643 | -0.643 | 18.26 | 1.63 |
| F32 | 1 | 0.655 0.226 0.243 | 7 | 7.720 | -0.720 | 14.16 | 1.50 |

For an error bar the charges were found again in r²SCAN with lighter settings: 500 eV, a 2×1×1 mesh, a grid of 100×108×108 points and no rVV10.

```
* Integrated atomic properties
# Integrable properties 1 to 4
# Id   cp   ncp   Name  Z   mult     Volume            Pop             Lap          electrons
  1    1    1      F    9   --   1.23839567E+02  9.64939498E+00  2.25994828E-01  7.69564278E+00
  2    2    2      F    9   --   1.01044827E+02  9.68025341E+00  8.52612116E-01  7.72218962E+00
  3    3    3      F    9   --   1.36122122E+02  9.96056083E+00 -1.06180592E+00  7.68842295E+00
  4    4    4      F    9   --   1.02524173E+02  9.80177955E+00  8.81786891E+00  7.72799964E+00
  5    5    5      F    9   --   1.07642008E+02  1.01224523E+01 -7.67222860E-01  7.70804390E+00
  6    6    6      F    9   --   1.10292971E+02  9.75429280E+00  1.20604169E+01  7.73167528E+00
  7    7    7      F    9   --   1.09802970E+02  9.73159241E+00 -5.33580421E+00  7.72585994E+00
  8    8    8      F    9   --   9.52265488E+01  9.64939996E+00  1.73079441E+00  7.74616681E+00
  9    9    9      F    9   --   9.38849114E+01  9.66400810E+00  3.89488659E-01  7.73692913E+00
  10   10   10     F    9   --   9.77991361E+01  9.70630233E+00  3.21821276E+00  7.72210320E+00
  11   11   11     F    9   --   9.53246945E+01  9.66734795E+00 -4.80528582E-01  7.72092134E+00
  12   12   12     F    9   --   1.15977655E+02  9.60089559E+00 -1.58027921E+00  7.72269713E+00
  13   13   13     F    9   --   1.12313917E+02  9.75894913E+00 -3.73712750E-01  7.71760423E+00
  14   14   14     F    9   --   1.14836140E+02  9.74395914E+00  1.31213269E-01  7.72198325E+00
  15   15   15     F    9   --   1.25579845E+02  9.57256543E+00  8.92525771E-01  7.64737275E+00
  16   16   16     F    9   --   1.00023843E+02  9.70260037E+00  5.17230007E+00  7.72440356E+00
  17   17   17     F    9   --   1.09840982E+02  9.64786419E+00  3.76945567E-01  7.72118197E+00
  18   18   18     F    9   --   1.08451388E+02  9.61713206E+00 -6.27484305E-01  7.72277211E+00
  19   19   19     F    9   --   9.94103379E+01  9.66345078E+00  1.34926517E+00  7.73146684E+00
  20   20   20     F    9   --   1.00432211E+02  9.72551881E+00  6.74782017E+00  7.72184696E+00
  21   21   21     F    9   --   1.00155594E+02  9.74294754E+00 -7.77465296E-02  7.71799083E+00
  22   22   22     F    9   --   1.01701338E+02  9.69429169E+00  1.84114966E+00  7.72032135E+00
  23   23   23     F    9   --   1.04687689E+02  9.62577018E+00 -5.78650896E-01  7.65321172E+00
  24   24   24     F    9   --   9.91021812E+01  9.71036903E+00  2.76540547E-01  7.71933703E+00
  25   25   25     F    9   --   1.31041808E+02  9.64522834E+00  5.38138439E-01  7.65542166E+00
  26   26   26     F    9   --   8.25436852E+01  9.64487875E+00 -5.63259343E+00  7.73924306E+00
  27   27   27     F    9   --   1.22795037E+02  9.70373466E+00  2.73589059E-01  7.64768564E+00
  28   28   28     F    9   --   9.42892602E+01  1.00068188E+01  8.48726065E-01  7.74224905E+00
  29   29   29     F    9   --   1.02273263E+02  9.61711861E+00 -2.18148287E-02  7.71935415E+00
  30   30   30     F    9   --   1.09781199E+02  9.61480599E+00 -7.32620161E-01  7.65251943E+00
  31   31   31     F    9   --   1.22904529E+02  9.71764917E+00  1.42115758E-01  7.64089175E+00
  32   32   32     F    9   --   9.59550872E+01  9.65009948E+00 -1.24892842E+00  7.72147822E+00
  33   33   33     Ge   32  --   3.80900303E+01  2.76398555E+01  4.18138209E-03  1.12251810E+01
  34   34   34     Ge   32  --   3.80952181E+01  2.81359587E+01  2.48601251E+00  1.12307403E+01
  35   35   35     Sb   51  --   5.68842817E+01  4.60213723E+01 -1.81160352E+01  1.16427568E+01
  36   36   36     Sb   51  --   5.69939982E+01  4.49531588E+01 -1.80355846E+01  1.16416542E+01
  37   37   37     Sb   51  --   5.71778768E+01  4.56862122E+01 -7.67421713E+00  1.16492884E+01
  38   38   38     Bi   83  --   1.09186239E+02  7.46622083E+01  1.40555872E+01  1.46390031E+01
  39   39   39     Bi   83  --   1.07012390E+02  7.58636095E+01 -1.60432321E+00  1.46524201E+01
  40   40   40     Bi   83  --   1.02695685E+02  7.42467851E+01  1.23421096E+00  1.46307213E+01
  41    --   --    ??   --  --   2.72598127E-01  2.17387534E-04  2.86619122E-01  2.17902595E-04
  42    --   --    ??   --  --   5.41887964E-01  4.05320697E-04  7.43723925E-02  4.05005583E-04
  43    --   --    ??   --  --   1.27450017E+00  3.31228253E-04  3.30311062E-02  3.33561031E-04
  44    --   --    ??   --  --   1.58515278E-01  5.75725512E-05  1.96558011E-02  5.78576134E-05
  45    --   --    ??   --  --   1.12499580E+00  2.25177937E-04 -1.30036431E-01  2.27308356E-04
------------------------------------------------------------------------------------------------
  Sum                            3.99710913E+03  7.28004429E+02  4.21568336E-12  3.47999994E+02
```

critic2 took 2.1 s, reading the grids included, with 16 threads (Intel(R) Xeon(R) Processor).

Then they were found with those settings in the hybrid HSE06.

```
       N       E                     dE             d eps       ncg     rms          rms(c)
DAV:   1    -0.240856017813E+03   -0.24086E+03   -0.32217E+00  1290   0.236E+01    0.274E+00
DAV:   2    -0.240937738951E+03   -0.81721E-01   -0.66483E-01  1440   0.431E+00    0.167E+00
DAV:   3    -0.240939764936E+03   -0.20260E-02   -0.32039E-02  1560   0.104E+00    0.120E+00
DAV:   4    -0.240938484399E+03    0.12805E-02   -0.12463E-03   690   0.414E-01    0.893E-01
DAV:   5    -0.240937868283E+03    0.61612E-03   -0.11255E-03   720   0.311E-01    0.652E-01
DAV:   6    -0.240937571149E+03    0.29713E-03   -0.55231E-04   600   0.283E-01    0.492E-01
DAV:   7    -0.240937430808E+03    0.14034E-03   -0.46699E-04   600   0.267E-01    0.370E-01
DAV:   8    -0.240937371852E+03    0.58956E-04   -0.37300E-04   600   0.250E-01    0.280E-01
DAV:   9    -0.240937353759E+03    0.18093E-04   -0.31294E-04   600   0.233E-01    0.213E-01
DAV:  10    -0.240937355481E+03   -0.17229E-05   -0.25321E-04   600   0.207E-01    0.163E-01
DAV:  11    -0.240937365325E+03   -0.98432E-05   -0.21225E-04   600   0.201E-01    0.126E-01
DAV:  12    -0.240937378231E+03   -0.12906E-04   -0.17148E-04   600   0.168E-01    0.978E-02
DAV:  13    -0.240937389999E+03   -0.11768E-04   -0.13541E-04   600   0.172E-01    0.764E-02
DAV:  14    -0.240937401193E+03   -0.11194E-04   -0.11187E-04   600   0.135E-01
   1 F= -.24093740E+03 E0= -.24093740E+03  d E =-.217192E-53
```

```
* Integrated atomic properties
# Integrable properties 1 to 4
# Id   cp   ncp   Name  Z   mult     Volume            Pop             Lap          electrons
  1    1    1      F    9   --   1.23915694E+02  9.65552288E+00  2.70872397E-01  7.70132576E+00
  2    2    2      F    9   --   1.01088514E+02  9.68540786E+00  7.90222421E-01  7.72726846E+00
  3    3    3      F    9   --   1.36390838E+02  9.96727927E+00 -1.09826898E+00  7.69480156E+00
  4    4    4      F    9   --   1.02722239E+02  9.80734487E+00  8.84592700E+00  7.73358910E+00
  5    5    5      F    9   --   1.07812185E+02  1.01277174E+01 -6.67446108E-01  7.71361012E+00
  6    6    6      F    9   --   1.10375291E+02  9.76009440E+00  1.20892799E+01  7.73757973E+00
  7    7    7      F    9   --   1.09902799E+02  9.73701123E+00 -4.93673255E+00  7.73139866E+00
  8    8    8      F    9   --   9.52963236E+01  9.65703658E+00  1.71578066E+00  7.75372401E+00
  9    9    9      F    9   --   9.40610902E+01  9.67443626E+00  3.22808697E-01  7.74735927E+00
  10   10   10     F    9   --   9.79844617E+01  9.71247331E+00  3.12229314E+00  7.72833427E+00
  11   11   11     F    9   --   9.54725116E+01  9.67346846E+00 -4.57768191E-01  7.72709209E+00
  12   12   12     F    9   --   1.16169218E+02  9.60981498E+00 -1.44172980E+00  7.73127712E+00
  13   13   13     F    9   --   1.12565072E+02  9.76783594E+00 -3.88779817E-01  7.72619963E+00
  14   14   14     F    9   --   1.15152064E+02  9.75323101E+00  1.56437962E-01  7.73097090E+00
  15   15   15     F    9   --   1.25722371E+02  9.57627422E+00  9.07166792E-01  7.65068713E+00
  16   16   16     F    9   --   9.99550168E+01  9.70708037E+00  5.58913073E+00  7.72880002E+00
  17   17   17     F    9   --   1.09957842E+02  9.65311147E+00  3.81636344E-01  7.72639985E+00
  18   18   18     F    9   --   1.08791892E+02  9.62603444E+00 -6.24718755E-01  7.73142882E+00
  19   19   19     F    9   --   9.96941212E+01  9.67278550E+00  1.23196442E+00  7.74072394E+00
  20   20   20     F    9   --   1.00609709E+02  9.73096959E+00  6.61331800E+00  7.72740496E+00
  21   21   21     F    9   --   1.00223362E+02  9.74807523E+00 -1.31554558E-02  7.72316899E+00
  22   22   22     F    9   --   1.01797656E+02  9.70287236E+00  1.81756007E+00  7.72865325E+00
  23   23   23     F    9   --   1.04710839E+02  9.62924628E+00 -4.52336236E-01  7.65660582E+00
  24   24   24     F    9   --   9.94168075E+01  9.72174197E+00  1.89948722E-01  7.73069735E+00
  25   25   25     F    9   --   1.31597686E+02  9.64905158E+00  4.91111599E-01  7.65895343E+00
  26   26   26     F    9   --   8.27827866E+01  9.65440510E+00 -5.72607768E+00  7.74868336E+00
  27   27   27     F    9   --   1.22860331E+02  9.70763692E+00  2.83853616E-01  7.65137953E+00
  28   28   28     F    9   --   9.45934512E+01  1.00152606E+01  7.78128015E-01  7.75083440E+00
  29   29   29     F    9   --   1.02418563E+02  9.62281277E+00  1.89777170E-02  7.72515666E+00
  30   30   30     F    9   --   1.09832427E+02  9.61842917E+00 -7.68936257E-01  7.65595426E+00
  31   31   31     F    9   --   1.23062849E+02  9.72122969E+00  8.13505467E-02  7.64428120E+00
  32   32   32     F    9   --   9.59216494E+01  9.65909191E+00 -1.29100295E+00  7.73027884E+00
  33   33   33     Ge   32  --   3.76807905E+01  2.76186915E+01 -7.73041048E-03  1.12039229E+01
  34   34   34     Ge   32  --   3.76876863E+01  2.81142349E+01  2.34381178E+00  1.12089101E+01
  35   35   35     Sb   51  --   5.64870142E+01  4.60046665E+01 -1.78850843E+01  1.16265815E+01
  36   36   36     Sb   51  --   5.65854366E+01  4.49367753E+01 -1.78948955E+01  1.16256514E+01
  37   37   37     Sb   51  --   5.67611649E+01  4.56689368E+01 -7.64539297E+00  1.16325462E+01
  38   38   38     Bi   83  --   1.08120290E+02  7.46235623E+01  1.38691890E+01  1.46010141E+01
  39   39   39     Bi   83  --   1.05991676E+02  7.58240830E+01 -1.51720922E+00  1.46134856E+01
  40   40   40     Bi   83  --   1.01766429E+02  7.42076826E+01  5.96832733E-01  1.45921395E+01
  41    --   --    ??   --  --   2.73689339E-01  2.13200685E-04  2.98756046E-01  2.12487657E-04
  42    --   --    ??   --  --   5.40997916E-01  3.73633675E-04  6.70498858E-02  3.75739815E-04
  43    --   --    ??   --  --   2.24130272E-01  9.39558828E-05  2.48734127E-02  9.33978081E-05
  44    --   --    ??   --  --   1.56975553E-01  5.55008748E-05  1.76009703E-02  5.52093885E-05
  45    --   --    ??   --  --   1.36994167E+00  2.98102651E-04 -3.54146460E-02  2.93230308E-04
  46    --   --    ??   --  --   6.05251470E-01  9.27624723E-05 -6.32026915E-02  9.05146530E-05
------------------------------------------------------------------------------------------------
  Sum                            3.99710913E+03  7.28004544E+02 -1.46568174E-11  3.47999994E+02
```

The error bar is the root of the sum of the squares of the two changes in each element's mean. It covers the settings and the choice between these two functionals, and not the choice of how to divide space.

| Element | First run (e) | Lighter settings (e) | HSE06 (e) | ± |
| --- | --- | --- | --- | --- |
| Ge | +2.774 | +2.772 | +2.794 | 0.022 |
| Bi | +2.357 | +2.359 | +2.398 | 0.039 |
| Sb | +3.358 | +3.355 | +3.372 | 0.016 |
| F | -0.709 | -0.709 | -0.715 | 0.007 |

Hirshfeld's rule divides space otherwise. It shares the density at each point among the atoms in proportion to their free, neutral densities, and usually gives smaller charges. Here it was applied to the smooth valence density of the first run.

```
* Integrated atomic properties
# Integrable properties 1 to 4
# Id   cp   ncp   Name  Z   mult     Volume            Pop             Lap          electrons
  1    1    1      F    9   --   9.14219504E+01  9.18994699E+00 -1.58772320E+00  7.25023116E+00
  2    2    2      F    9   --   6.94323178E+01  9.26836425E+00 -2.17838689E+00  7.18190334E+00
  3    3    3      F    9   --   9.83563501E+01  9.21853033E+00 -1.58012231E+00  7.24344429E+00
  4    4    4      F    9   --   6.98394585E+01  9.14009413E+00 -2.24625774E+00  7.16946402E+00
  5    5    5      F    9   --   7.42638941E+01  9.32564131E+00 -2.02901091E+00  7.19456085E+00
  6    6    6      F    9   --   7.26021017E+01  9.16325432E+00 -2.20691022E+00  7.18108231E+00
  7    7    7      F    9   --   7.30273194E+01  9.40785880E+00 -2.14611284E+00  7.18892022E+00
  8    8    8      F    9   --   6.74471563E+01  9.29346023E+00 -2.06015763E+00  7.23400571E+00
  9    9    9      F    9   --   6.52812803E+01  9.19433447E+00 -2.11807467E+00  7.22986160E+00
  10   10   10     F    9   --   6.90037758E+01  9.19200185E+00 -2.16592891E+00  7.17817459E+00
  11   11   11     F    9   --   6.68395878E+01  9.21903820E+00 -2.18332643E+00  7.17918242E+00
  12   12   12     F    9   --   7.87470833E+01  9.30504700E+00 -2.12502537E+00  7.19187167E+00
  13   13   13     F    9   --   8.10534039E+01  9.21065515E+00 -2.03616264E+00  7.19974611E+00
  14   14   14     F    9   --   8.09651295E+01  9.26075931E+00 -2.05276099E+00  7.19925347E+00
  15   15   15     F    9   --   9.34553349E+01  9.16902944E+00 -1.68234828E+00  7.18021320E+00
  16   16   16     F    9   --   6.85101523E+01  9.16352466E+00 -2.16318630E+00  7.18038097E+00
  17   17   17     F    9   --   7.46375139E+01  9.24089343E+00 -2.09334335E+00  7.19424675E+00
  18   18   18     F    9   --   7.71727162E+01  9.37597907E+00 -2.02236250E+00  7.21049029E+00
  19   19   19     F    9   --   7.18556881E+01  9.25451233E+00 -2.01170672E+00  7.22434935E+00
  20   20   20     F    9   --   6.99473124E+01  9.18934446E+00 -2.11469179E+00  7.18580097E+00
  21   21   21     F    9   --   6.90730045E+01  9.14933252E+00 -2.15591183E+00  7.18023474E+00
  22   22   22     F    9   --   7.30073483E+01  9.18899939E+00 -2.00600653E+00  7.20461905E+00
  23   23   23     F    9   --   7.84769479E+01  9.19970562E+00 -1.74271001E+00  7.17734967E+00
  24   24   24     F    9   --   7.01568244E+01  9.21910772E+00 -2.06072209E+00  7.21900335E+00
  25   25   25     F    9   --   9.54482586E+01  9.16398523E+00 -1.68926174E+00  7.19154992E+00
  26   26   26     F    9   --   6.06882350E+01  9.17612492E+00 -2.16648947E+00  7.20133556E+00
  27   27   27     F    9   --   9.17395014E+01  9.15672301E+00 -1.69685425E+00  7.17760841E+00
  28   28   28     F    9   --   6.82865499E+01  9.23401208E+00 -2.00900402E+00  7.22995294E+00
  29   29   29     F    9   --   7.07841716E+01  9.16351042E+00 -2.13597515E+00  7.18468025E+00
  30   30   30     F    9   --   8.40175482E+01  9.16095133E+00 -1.70867144E+00  7.18100873E+00
  31   31   31     F    9   --   9.21839597E+01  9.15771519E+00 -1.67601837E+00  7.17717348E+00
  32   32   32     F    9   --   6.95893772E+01  9.16737563E+00 -2.06904704E+00  7.19587550E+00
  33   33   33     Ge   32  --   1.63267582E+02  3.06196881E+01  7.90594646E+00  1.33494107E+01
  34   34   34     Ge   32  --   1.54171771E+02  3.00586914E+01  7.88388305E+00  1.33554270E+01
  35   35   35     Sb   51  --   2.01146117E+02  4.84069425E+01  9.41101219E+00  1.41776880E+01
  36   36   36     Sb   51  --   2.14092677E+02  4.84758644E+01  9.40338668E+00  1.41728095E+01
  37   37   37     Sb   51  --   2.02164896E+02  4.85221115E+01  9.40267749E+00  1.41812447E+01
  38   38   38     Bi   83  --   2.15777286E+02  7.87195294E+01  6.57256763E+00  1.61300416E+01
  39   39   39     Bi   83  --   2.08226952E+02  7.92815016E+01  6.59485151E+00  1.61587918E+01
  40   40   40     Bi   83  --   2.00950598E+02  7.71174857E+01  6.74594660E+00  1.61570170E+01
------------------------------------------------------------------------------------------------
  Sum                            3.99710913E+03  7.36121627E+02  1.83862703E-10  3.48000005E+02
```

critic2 took 19.9 s, reading the grids included, with 16 threads (AMD EPYC).

| Element | Valence | Mean N | Hirshfeld charge (e) | Bader charge (e) |
| --- | --- | --- | --- | --- |
| Ge | 14 | 13.352 | +0.648 | +2.774 |
| Bi | 17 | 16.149 | +0.851 | +2.357 |
| Sb | 15 | 14.177 | +0.823 | +3.358 |
| F | 7 | 7.197 | -0.197 | -0.709 |

The nominal charges are oxidation states that were assumed with the composition, and not calculated, so they need not be this structure's. Against them the mean Bader charges are Ge +2.77 for +4 (69%), Bi +2.36 for +3 (79%), Sb +3.36 for +5 (67%) and F -0.71 for -1 (71%).

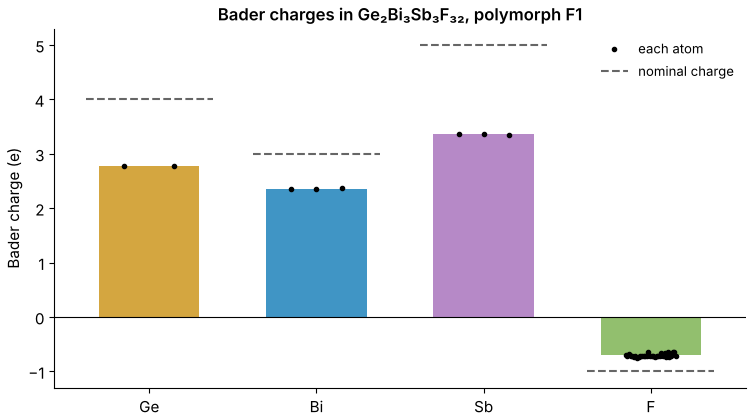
The Bader charge of each atom (dots) and each element's mean (bars), with the assumed nominal charges (dashed).

Neighbours are pairs with no third atom in the sphere that they span, and within 1.2 times either atom's nearest distance, with each distance scaled by the two covalent radii. A contact with under a fifth of the density of the densest one between the same elements is left out, as is one whose line dips twice. Along each pair's straight line the density of all electrons was interpolated, and its least value found. That lies close to the bond critical point of an unbent bond. It is low where closed shells touch, and higher where electrons are shared. Its place divides the distance into two radii.

| Pair | Distance (Å) | In the cell | Least density (e/Å³) | First radius (Å) | Second radius (Å) |
| --- | --- | --- | --- | --- | --- |
| Sb1–F15 | 1.849 | 1 | 1.051 | 0.94 | 0.91 |
| Sb3–F27 | 1.849 | 1 | 1.050 | 0.94 | 0.91 |
| Sb2–F31 | 1.851 | 1 | 1.051 | 0.94 | 0.91 |
| Sb1–F23 | 1.852 | 1 | 1.045 | 0.96 | 0.89 |
| Sb3–F30 | 1.856 | 1 | 1.036 | 0.95 | 0.91 |
| Sb2–F25 | 1.857 | 1 | 1.035 | 0.95 | 0.91 |
| Sb2–F16 | 1.906 | 1 | 0.882 | 0.99 | 0.91 |
| Sb3–F5 | 1.907 | 1 | 0.902 | 0.97 | 0.93 |
| Sb3–F7 | 1.915 | 1 | 0.874 | 0.98 | 0.94 |
| Sb2–F2 | 1.917 | 1 | 0.868 | 1.00 | 0.92 |
| Sb2–F17 | 1.918 | 1 | 0.871 | 0.98 | 0.94 |
| Sb1–F20 | 1.920 | 1 | 0.864 | 1.00 | 0.92 |
| Sb1–F21 | 1.923 | 1 | 0.858 | 1.00 | 0.92 |
| Sb1–F29 | 1.924 | 1 | 0.854 | 1.00 | 0.92 |
| Sb1–F6 | 1.936 | 1 | 0.826 | 0.99 | 0.95 |
| Sb3–F11 | 1.940 | 1 | 0.823 | 1.01 | 0.93 |
| Sb2–F4 | 1.945 | 1 | 0.805 | 0.99 | 0.95 |
| Sb3–F10 | 1.948 | 1 | 0.807 | 0.99 | 0.95 |
| Ge2–F3 | 1.716 | 1 | 1.095 | 0.82 | 0.89 |
| Ge1–F1 | 1.722 | 1 | 1.078 | 0.83 | 0.90 |
| Ge2–F22 | 1.787 | 1 | 0.898 | 0.86 | 0.93 |
| Ge1–F14 | 1.820 | 1 | 0.827 | 0.87 | 0.95 |
| Ge1–F18 | 1.825 | 1 | 0.821 | 0.88 | 0.95 |
| Ge1–F8 | 1.836 | 1 | 0.792 | 0.88 | 0.95 |
| Ge1–F13 | 1.837 | 1 | 0.796 | 0.88 | 0.96 |
| Ge2–F28 | 1.839 | 1 | 0.794 | 0.88 | 0.96 |
| Ge1–F32 | 1.841 | 1 | 0.784 | 0.88 | 0.96 |
| Ge2–F12 | 1.844 | 1 | 0.773 | 0.89 | 0.96 |
| Ge2–F19 | 1.851 | 1 | 0.775 | 0.89 | 0.96 |
| Ge2–F26 | 1.858 | 1 | 0.752 | 0.89 | 0.97 |
| Bi1–F9 | 2.188 | 1 | 0.524 | 1.18 | 1.01 |
| Bi1–F24 | 2.207 | 1 | 0.510 | 1.17 | 1.04 |
| Bi2–F24 | 2.214 | 1 | 0.500 | 1.17 | 1.04 |
| Bi3–F9 | 2.231 | 1 | 0.470 | 1.20 | 1.03 |
| Bi1–F12 | 2.305 | 1 | 0.403 | 1.22 | 1.08 |
| Bi2–F32 | 2.316 | 1 | 0.399 | 1.23 | 1.09 |
| Bi2–F13 | 2.332 | 1 | 0.385 | 1.24 | 1.10 |
| Bi3–F4 | 2.356 | 1 | 0.342 | 1.27 | 1.08 |
| Bi3–F14 | 2.362 | 1 | 0.363 | 1.28 | 1.09 |
| Bi2–F26 | 2.364 | 1 | 0.354 | 1.25 | 1.11 |
| Bi3–F18 | 2.390 | 1 | 0.338 | 1.27 | 1.12 |
| Bi1–F10 | 2.400 | 1 | 0.310 | 1.27 | 1.13 |
| Bi2–F19 | 2.400 | 1 | 0.332 | 1.27 | 1.13 |
| Bi3–F11 | 2.405 | 1 | 0.307 | 1.30 | 1.11 |
| Bi2–F6 | 2.420 | 1 | 0.293 | 1.31 | 1.11 |
| Bi1–F8 | 2.425 | 1 | 0.298 | 1.31 | 1.12 |
| Bi3–F22 | 2.436 | 1 | 0.308 | 1.32 | 1.12 |
| Bi3–F28 | 2.462 | 1 | 0.289 | 1.30 | 1.16 |
| Bi3–F21 | 2.475 | 1 | 0.258 | 1.34 | 1.14 |
| Bi3–F16 | 2.478 | 1 | 0.252 | 1.34 | 1.14 |
| Bi1–F29 | 2.486 | 1 | 0.255 | 1.34 | 1.14 |
| Bi2–F2 | 2.488 | 1 | 0.252 | 1.34 | 1.14 |
| Bi2–F20 | 2.546 | 1 | 0.222 | 1.37 | 1.17 |
| Bi1–F7 | 2.569 | 1 | 0.210 | 1.41 | 1.16 |
| Bi1–F17 | 2.588 | 1 | 0.200 | 1.40 | 1.19 |

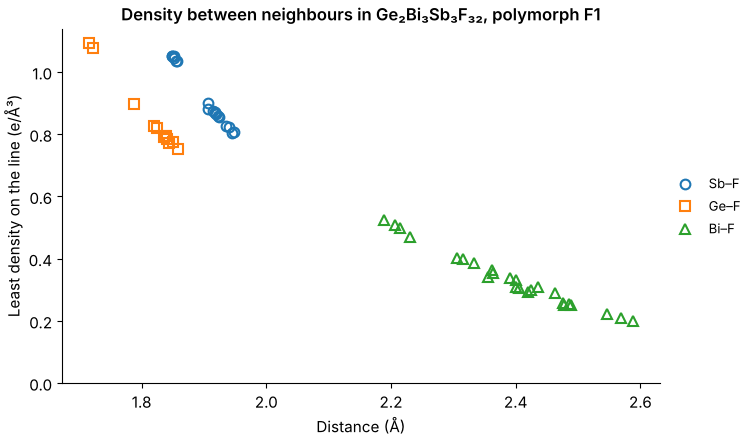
The least electron density on the straight line between each pair of neighbours, against their distance.

This is the density in e/Å³ along the densest contact of each pair of elements, against the share of the way from the first atom to the second.

| Share | Sb–F, 1.85 Å | Ge–F, 1.72 Å | Bi–F, 2.19 Å |
| --- | --- | --- | --- |
| 0.15 | 43 | 65.6 | 50.4 |
| 0.20 | 27.6 | 32.5 | 21 |
| 0.25 | 16.5 | 13.9 | 10.6 |
| 0.30 | 8.33 | 5.85 | 5.07 |
| 0.35 | 4.03 | 2.71 | 2.46 |
| 0.40 | 2.1 | 1.53 | 1.28 |
| 0.45 | 1.31 | 1.14 | 0.767 |
| 0.50 | 1.06 | 1.11 | 0.559 |
| 0.55 | 1.11 | 1.3 | 0.529 |
| 0.60 | 1.38 | 1.7 | 0.643 |
| 0.65 | 1.92 | 2.35 | 0.953 |
| 0.70 | 2.81 | 3.4 | 1.58 |
| 0.75 | 4.26 | 5.01 | 2.73 |
| 0.80 | 6.45 | 7.29 | 4.8 |
| 0.85 | 9.37 | 10.2 | 8.09 |

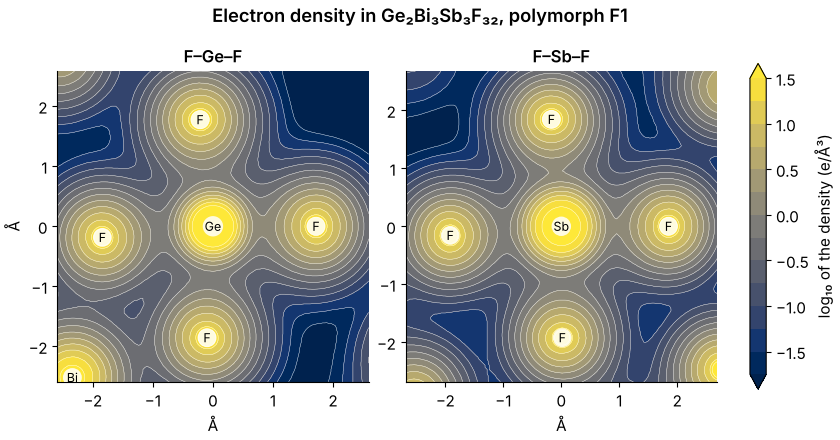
The density of all electrons in planes through F–Ge–F and F–Sb–F, with contours a quarter of a decade apart. Atoms within 0.35 Å of a plane are labelled.

The electron localisation function, ELF, is near 1 where electrons pair, 0.5 in a uniform gas, and near 0 between closed shells. It was found from the smooth valence orbitals on a grid of 50×56×56 points, so it is only qualitative near a nucleus, and means nothing inside the cores. These are its values along the same lines.

| Share | Sb–F | Ge–F | Bi–F |
| --- | --- | --- | --- |
| 0.25 | 0.03 | 0.03 | 0.18 |
| 0.30 | 0.09 | 0.08 | 0.21 |
| 0.35 | 0.17 | 0.14 | 0.30 |
| 0.40 | 0.24 | 0.21 | 0.35 |
| 0.45 | 0.29 | 0.28 | 0.28 |
| 0.50 | 0.35 | 0.41 | 0.19 |
| 0.55 | 0.46 | 0.57 | 0.19 |
| 0.60 | 0.62 | 0.71 | 0.36 |
| 0.65 | 0.73 | 0.78 | 0.60 |
| 0.70 | 0.77 | 0.78 | 0.77 |
| 0.75 | 0.74 | 0.74 | 0.81 |

| Pair | Mean ELF where the density is least |
| --- | --- |
| Sb–F | 0.33 |
| Ge–F | 0.30 |
| Bi–F | 0.12 |

Its maxima above 0.6 that lie over 0.45 Å from every nucleus mark bonding pairs, lone pairs, or the closed outer shell of an anion or a cation. One this close to a heavy atom can lie inside its core. In a void with almost no density the function is unreliable. Those over 0.5 Å beyond the nearest atom's covalent radius aren't listed. This is the highest beside each site.

| Nearest site | ELF | Fractional position | Distance (Å) | Next nearest | Its distance (Å) |
| --- | --- | --- | --- | --- | --- |
| F13 | 0.86 | 0.000 0.250 0.196 | 0.56 | Ge1 | 2.10 |
| F18 | 0.86 | 0.540 0.482 0.036 | 0.56 | Ge1 | 2.04 |
| F26 | 0.86 | 0.520 0.161 0.500 | 0.53 | Ge2 | 2.19 |
| F12 | 0.86 | 0.520 0.304 0.821 | 0.57 | Ge2 | 2.15 |
| F32 | 0.86 | 0.580 0.250 0.268 | 0.54 | Ge1 | 2.16 |
| F10 | 0.86 | 0.820 0.607 0.411 | 0.55 | Sb3 | 2.22 |
| F14 | 0.86 | 0.920 0.500 0.036 | 0.52 | Ge1 | 2.11 |
| F11 | 0.86 | 0.960 0.696 0.679 | 0.53 | Sb3 | 2.19 |
| F19 | 0.86 | 0.840 0.018 0.661 | 0.53 | Ge2 | 2.13 |
| F25 | 0.86 | 0.220 0.554 0.054 | 0.55 | Sb2 | 2.12 |
| F31 | 0.86 | 0.120 0.000 0.804 | 0.54 | Sb2 | 2.13 |
| F22 | 0.86 | 0.640 0.000 0.929 | 0.57 | Ge2 | 2.08 |
| F15 | 0.86 | 0.400 0.161 0.232 | 0.55 | Sb1 | 2.04 |
| F28 | 0.86 | 0.500 0.893 0.679 | 0.56 | Ge2 | 2.15 |
| F5 | 0.86 | 0.120 0.714 0.357 | 0.54 | Sb3 | 2.13 |
| F27 | 0.86 | 0.160 0.357 0.321 | 0.55 | Sb3 | 2.09 |
| F3 | 0.86 | 0.280 0.179 0.750 | 0.56 | Ge2 | 1.97 |
| F30 | 0.86 | 0.100 0.304 0.643 | 0.54 | Sb3 | 2.15 |
| F23 | 0.86 | 0.340 0.054 0.554 | 0.54 | Sb1 | 2.10 |
| F4 | 0.86 | 0.320 0.875 0.964 | 0.56 | Sb2 | 2.19 |
| F8 | 0.86 | 0.640 0.536 0.286 | 0.55 | Ge1 | 2.12 |
| F21 | 0.86 | 0.600 0.732 0.196 | 0.55 | Sb1 | 2.16 |
| F1 | 0.86 | 0.780 0.214 0.964 | 0.57 | Ge1 | 1.99 |
| F24 | 0.86 | 0.900 0.268 0.446 | 0.53 | F13 | 2.41 |
| F20 | 0.86 | 0.720 0.839 0.339 | 0.58 | Sb1 | 2.19 |
| F29 | 0.86 | 0.400 0.768 0.536 | 0.53 | Sb1 | 2.19 |
| F6 | 0.86 | 0.220 0.893 0.304 | 0.54 | Sb1 | 2.11 |
| F2 | 0.86 | 0.920 0.982 0.089 | 0.56 | Sb2 | 2.15 |
| F17 | 0.86 | 0.240 0.607 0.768 | 0.55 | Sb2 | 2.13 |
| F16 | 0.86 | 0.860 0.839 0.929 | 0.57 | Sb2 | 2.10 |
| F7 | 0.86 | 0.340 0.429 0.518 | 0.55 | Sb3 | 2.14 |
| F9 | 0.85 | 0.620 0.518 0.804 | 0.53 | Bi3 | 2.29 |

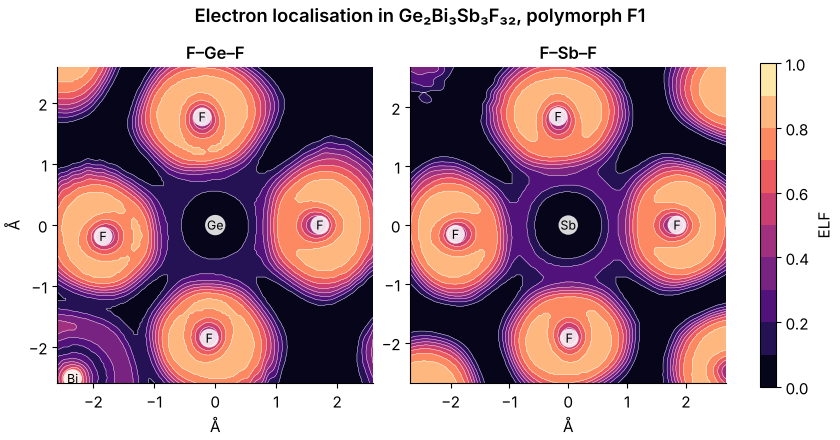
The electron localisation function of the valence electrons in planes through F–Ge–F and F–Sb–F. Atoms within 0.35 Å of a plane are labelled, and values inside their cores mean nothing. Any specks or ragged edges where the density is low are numerical noise.

VASP averages an electron's electrostatic energy in the smooth density over a small sphere round each nucleus. Between atoms of one element, a lower energy tends to bind the core electrons more tightly. It isn't a core level, which also feels exchange and correlation, and the true shape of the atom's own shells inside its sphere. So calculated core levels can split by more or less. These are VASP's values in eV, with the atoms in order of atomic number.

```
 average (electrostatic) potential at core
       1-120.3485       2-122.1466       3-120.4871       4-122.5002       5-122.1127
       6-122.4383       7-122.2124       8-121.4601       9-121.6649      10-122.4032
      11-122.4056      12-121.8290      13-121.6748      14-121.7145      15-121.3973
      16-122.1756      17-122.0683      18-121.5558      19-121.5275      20-122.2876
      21-122.3330      22-121.6017      23-121.4836      24-121.6893      25-121.4196
      26-122.0628      27-121.4823      28-121.4950      29-122.3400      30-121.4182
      31-121.4143      32-121.8477      33 -39.3208      34 -39.3768      35 -93.1644
      36 -93.0773      37 -93.1332      38 -67.0108      39 -66.9653      40 -66.9026
```

| Site | Energy at the core (eV) | Below the element's mean (eV) | Madelung potential of the Bader charges (V) | Of the nominal charges (V) |
| --- | --- | --- | --- | --- |
| Ge1 | -39.321 | -0.03 | -28.06 | -40.18 |
| Ge2 | -39.377 | +0.03 | -27.64 | -39.51 |
| Bi1 | -67.011 | +0.05 | -19.94 | -26.17 |
| Bi2 | -66.965 | +0.01 | -19.17 | -25.12 |
| Bi3 | -66.903 | -0.06 | -19.63 | -25.43 |
| Sb1 | -93.164 | +0.04 | -30.33 | -44.40 |
| Sb2 | -93.077 | -0.05 | -30.47 | -44.57 |
| Sb3 | -93.133 | +0.01 | -30.17 | -44.40 |
| F1 | -120.349 | -1.43 | +7.50 | +10.77 |
| F2 | -122.147 | +0.37 | +10.71 | +15.39 |
| F3 | -120.487 | -1.29 | +7.66 | +11.24 |
| F4 | -122.500 | +0.72 | +11.12 | +15.75 |
| F5 | -122.113 | +0.33 | +10.51 | +15.46 |
| F6 | -122.438 | +0.66 | +10.87 | +15.43 |
| F7 | -122.212 | +0.43 | +10.81 | +15.49 |
| F8 | -121.460 | -0.32 | +10.35 | +14.04 |
| F9 | -121.665 | -0.12 | +9.13 | +11.48 |
| F10 | -122.403 | +0.62 | +10.70 | +15.17 |
| F11 | -122.406 | +0.62 | +11.13 | +15.89 |
| F12 | -121.829 | +0.05 | +9.68 | +13.09 |
| F13 | -121.675 | -0.11 | +9.57 | +13.20 |
| F14 | -121.715 | -0.07 | +9.76 | +13.50 |
| F15 | -121.397 | -0.38 | +7.78 | +12.21 |
| F16 | -122.176 | +0.39 | +10.60 | +15.24 |
| F17 | -122.068 | +0.29 | +10.46 | +14.97 |
| F18 | -121.556 | -0.23 | +9.65 | +13.36 |
| F19 | -121.528 | -0.25 | +10.25 | +14.08 |
| F20 | -122.288 | +0.51 | +10.94 | +15.86 |
| F21 | -122.333 | +0.55 | +10.75 | +15.56 |
| F22 | -121.602 | -0.18 | +9.87 | +13.77 |
| F23 | -121.484 | -0.30 | +8.33 | +12.91 |
| F24 | -121.689 | -0.09 | +8.80 | +11.11 |
| F25 | -121.420 | -0.36 | +8.26 | +12.99 |
| F26 | -122.063 | +0.28 | +11.25 | +15.20 |
| F27 | -121.482 | -0.30 | +7.92 | +12.37 |
| F28 | -121.495 | -0.29 | +10.68 | +14.69 |
| F29 | -122.340 | +0.56 | +10.76 | +15.56 |
| F30 | -121.418 | -0.36 | +7.87 | +11.99 |
| F31 | -121.414 | -0.37 | +7.75 | +12.30 |
| F32 | -121.848 | +0.07 | +10.08 | +13.89 |

The Madelung potentials are Ewald sums over point charges at the other nuclei. A higher one binds electrons more tightly, but it leaves out the atom's own charge and the shapes of its neighbours, so it need not follow small shifts. Their energy, E = ½ Σ qV, is -10.25 eV per atom with the Bader charges and -20.75 with the nominal ones.

## Thermal expansion and heat capacity of polymorph F1

The phonons here are calculated in the learned interatomic potential that was used for the structure search.

A harmonic crystal doesn't expand. A real one does because its frequencies change with strain, so that straining it can lower the phonons' free energy at the cost of some elastic energy. Two routes are taken. The first expands to first order about the static structure, which gives every direction. The second finds the least of the free energy over several volumes, which also gives the bulk modulus against temperature, but it keeps the static shape of the cell at each volume. Neither includes the change of frequency that the phonons' own amplitudes bring.

Polymorph F1's values are those of ordering F1-1 (P1, 40 atoms) alone. It stands for 100% of the weight at 300 K, which is its own and that of any other orderings that weren't calculated and are assigned to it. It is periodic, so disorder among the sites isn't included.

### Polymorph F1

The ordering (P1, 40 atoms) was taken from DFT and relaxed again in the learned potential, since phonons need a structure at rest in the forces that are used. Its volume went from 14.808 to 14.897 Å³ per atom, a change of 0.6%, and the furthest that an atom moved within the cell was 0.092 Å. The conventional cell is then a = 8.362, b = 9.132 and c = 9.202 Å, with α = 80.3°, β = 70.4° and γ = 64.2°.

The force constants come from moving each of the 40 atoms of the primitive cell by ±0.02 Å along three axes, in a supercell of 2720 atoms whose shortest repeat is 36.5 Å. On a mesh of 8×8×6 wave vectors, which avoids Γ, the frequencies reach 22.89 THz and average 9.06 THz. The lowest is 0.04 THz, so none on this mesh is imaginary.

The softest interpolated modes were calculated again in supercells that hold their wave vectors, which are given in the conventional cell's reciprocal axes.

| q | Atoms in the supercell | Lowest mode as interpolated (THz) | Calculated directly (THz) |
| --- | --- | --- | --- |
| (0, 0, 1/8) | 320 | 0.11i | 0.15 |
| (0, 1/8, −1/8) | 320 | 0.17i | 0.23 |

The mesh's modes are spread as follows, per atom of the crystal. Each mode is divided among the elements by their shares of its kinetic energy.

| Frequency (THz) | All | F | Ge | Sb | Bi |
| --- | --- | --- | --- | --- | --- |
| 0.00 to 0.76 | 0.0210 | 0.0077 | 0.0017 | 0.0041 | 0.0074 |
| 0.76 to 1.53 | 0.1392 | 0.0640 | 0.0144 | 0.0238 | 0.0370 |
| 1.53 to 2.29 | 0.2342 | 0.1421 | 0.0124 | 0.0404 | 0.0393 |
| 2.29 to 3.05 | 0.2445 | 0.1487 | 0.0127 | 0.0295 | 0.0536 |
| 3.05 to 3.81 | 0.1632 | 0.1117 | 0.0043 | 0.0125 | 0.0347 |
| 3.81 to 4.58 | 0.0978 | 0.0638 | 0.0088 | 0.0024 | 0.0227 |
| 4.58 to 5.34 | 0.1043 | 0.0913 | 0.0040 | 0.0010 | 0.0080 |
| 5.34 to 6.10 | 0.2012 | 0.1860 | 0.0046 | 0.0026 | 0.0080 |
| 6.10 to 6.87 | 0.1197 | 0.1146 | 0.0019 | 0.0012 | 0.0019 |
| 6.87 to 7.63 | 0.0490 | 0.0454 | 0.0023 | 0.0010 | 0.0003 |
| 7.63 to 8.39 | 0.2129 | 0.1880 | 0.0025 | 0.0214 | 0.0011 |
| 8.39 to 9.16 | 0.2181 | 0.1856 | 0.0031 | 0.0273 | 0.0020 |
| 9.16 to 9.92 | 0.1451 | 0.1282 | 0.0046 | 0.0094 | 0.0029 |
| 9.92 to 10.68 | 0.0991 | 0.0805 | 0.0150 | 0.0018 | 0.0018 |
| 10.68 to 11.44 | 0.0801 | 0.0692 | 0.0095 | 0.0003 | 0.0011 |
| 11.44 to 12.21 | 0.0708 | 0.0613 | 0.0083 | 0.0001 | 0.0010 |
| 12.21 to 12.97 | 0.0471 | 0.0450 | 0.0013 | 0.0002 | 0.0006 |
| 12.97 to 13.73 | 0.0508 | 0.0493 | 0.0011 | 0.0001 | 0.0003 |
| 13.73 to 14.50 | 0.0271 | 0.0265 | 0.0003 | 0.0000 | 0.0002 |
| 14.50 to 15.26 | 0.0284 | 0.0278 | 0.0003 | 0.0002 | 0.0001 |
| 15.26 to 16.02 | 0.0721 | 0.0669 | 0.0038 | 0.0013 | 0.0002 |
| 16.02 to 16.79 | 0.0682 | 0.0599 | 0.0068 | 0.0014 | 0.0002 |
| 16.79 to 17.55 | 0.0577 | 0.0517 | 0.0040 | 0.0019 | 0.0001 |
| 17.55 to 18.31 | 0.0824 | 0.0719 | 0.0037 | 0.0067 | 0.0001 |
| 18.31 to 19.07 | 0.0702 | 0.0626 | 0.0030 | 0.0045 | 0.0001 |
| 19.07 to 19.84 | 0.0734 | 0.0650 | 0.0027 | 0.0056 | 0.0001 |
| 19.84 to 20.60 | 0.0225 | 0.0189 | 0.0016 | 0.0021 | 0.0000 |
| 20.60 to 21.36 | 0.0250 | 0.0249 | 0.0000 | 0.0001 | 0.0000 |
| 21.36 to 22.13 | 0.0897 | 0.0750 | 0.0007 | 0.0139 | 0.0000 |
| 22.13 to 22.89 | 0.0853 | 0.0665 | 0.0106 | 0.0081 | 0.0000 |

#### Heat capacity and entropy

With x = hν/kT, a mode adds k·x²eˣ/(eˣ − 1)² to the heat capacity, k[x/(eˣ − 1) − ln(1 − e⁻ˣ)] to the entropy, and hν/2 + kT ln(1 − e⁻ˣ) to the free energy. These are averaged over the mesh, and given per atom. The mean square frequency is 120.89 THz², which corresponds to a Debye temperature of (h/k)·√(5⟨ν²⟩/3) = 681 K.

| T (K) | Free energy (meV) | Energy (meV) | Entropy (k) | Cv (k) | Cv (J/(g K)) |
| --- | --- | --- | --- | --- | --- |
| 0 | 56.18 | 56.18 | 0.0000 | 0.0000 | 0.0000 |
| 30 | 56.05 | 56.48 | 0.1681 | 0.3325 | 0.0633 |
| 40 | 55.85 | 56.84 | 0.2859 | 0.4916 | 0.0937 |
| 50 | 55.55 | 57.33 | 0.4115 | 0.6380 | 0.1216 |
| 75 | 54.32 | 59.07 | 0.7342 | 0.9689 | 0.1846 |
| 100 | 52.39 | 61.47 | 1.0536 | 1.2583 | 0.2398 |
| 125 | 49.79 | 64.46 | 1.3617 | 1.5054 | 0.2869 |
| 150 | 46.54 | 67.93 | 1.6552 | 1.7143 | 0.3266 |
| 200 | 38.22 | 76.06 | 2.1954 | 2.0390 | 0.3885 |
| 250 | 27.70 | 85.37 | 2.6767 | 2.2697 | 0.4325 |
| 300 | 15.23 | 95.52 | 3.1059 | 2.4341 | 0.4638 |
| 350 | 1.00 | 106.28 | 3.4905 | 2.5527 | 0.4864 |
| 400 | −14.80 | 117.47 | 3.8373 | 2.6396 | 0.5030 |
| 450 | −32.02 | 128.99 | 4.1521 | 2.7046 | 0.5153 |
| 500 | −50.54 | 140.76 | 4.4398 | 2.7542 | 0.5248 |
| 600 | −91.05 | 164.81 | 4.9485 | 2.8229 | 0.5379 |
| 700 | −135.62 | 189.34 | 5.3872 | 2.8669 | 0.5463 |
| 800 | −183.74 | 214.18 | 5.7721 | 2.8965 | 0.5519 |
| 900 | −234.98 | 239.23 | 6.1145 | 2.9173 | 0.5559 |
| 1000 | −289.02 | 264.44 | 6.4227 | 2.9325 | 0.5588 |

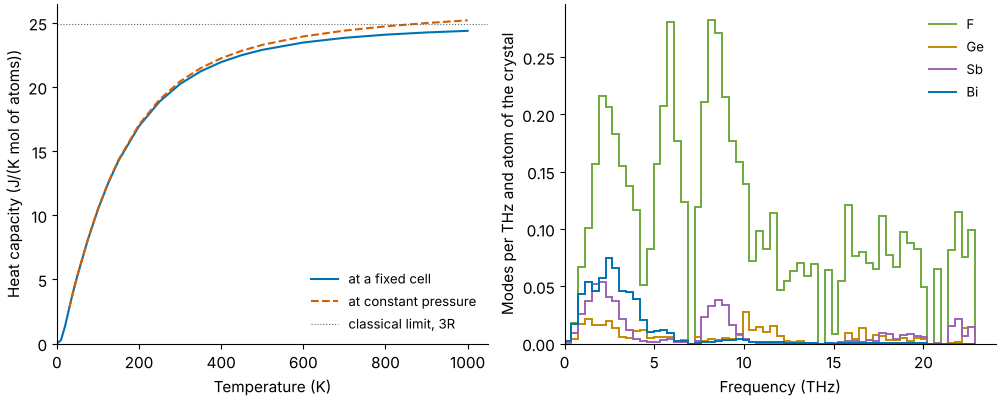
The lattice's heat capacity in F1 (left), and the density of the phonons from which it comes, divided among the elements by their shares of each mode's kinetic energy (right).

#### Stiffness

The cell was strained by ±0.6% in each of the six Voigt directions, with shears as engineering strains, and its atoms were relaxed each time. x, y and z are the Cartesian axes in which the conventional cell's unit vectors are a = (1.000, 0.000, 0.000), b = (0.436, 0.900, 0.000), c = (0.335, 0.024, 0.942). Stresses are in GPa, and positive in tension.

| Strain | xx | yy | zz | yz | xz | xy | Energy (meV/atom) | Largest shift (Å) |
| --- | --- | --- | --- | --- | --- | --- | --- | --- |
| +xx | 0.379 | 0.092 | 0.069 | 0.008 | 0.015 | 0.005 | 0.109 | 0.027 |
| −xx | −0.409 | −0.095 | −0.074 | −0.011 | −0.016 | −0.006 | 0.114 | 0.030 |
| +yy | 0.092 | 0.309 | 0.126 | −0.016 | 0.000 | −0.009 | 0.089 | 0.026 |
| −yy | −0.096 | −0.328 | −0.132 | 0.017 | 0.000 | 0.012 | 0.092 | 0.026 |
| +zz | 0.071 | 0.128 | 0.236 | 0.000 | 0.007 | 0.007 | 0.068 | 0.028 |
| −zz | −0.073 | −0.128 | −0.247 | −0.001 | −0.008 | −0.006 | 0.070 | 0.028 |
| +yz | 0.010 | −0.017 | 0.001 | 0.144 | 0.010 | −0.003 | 0.042 | 0.018 |
| −yz | −0.009 | 0.016 | 0.000 | −0.145 | −0.010 | 0.003 | 0.042 | 0.018 |
| +xz | 0.016 | 0.001 | 0.009 | 0.010 | 0.035 | 0.008 | 0.012 | 0.025 |
| −xz | −0.015 | 0.002 | −0.006 | −0.010 | −0.035 | −0.006 | 0.011 | 0.025 |
| +xy | 0.006 | −0.011 | 0.007 | −0.003 | 0.007 | 0.043 | 0.014 | 0.022 |
| −xy | −0.006 | 0.012 | −0.005 | 0.004 | −0.007 | −0.043 | 0.012 | 0.022 |

Each column of the stiffness is the difference between two such stresses over 0.012. So C₁₁ = (0.379 − (−0.409))/0.012 = 65.7 GPa. Making the matrix symmetric and giving it the relaxed structure's symmetry changes no entry by more than 0.1 GPa.

| C (GPa) | xx | yy | zz | yz | xz | xy |
| --- | --- | --- | --- | --- | --- | --- |
| xx | 65.7 | 15.6 | 11.9 | 1.6 | 2.5 | 0.9 |
| yy | 15.6 | 53.1 | 21.5 | −2.8 | −0.1 | −1.8 |
| zz | 11.9 | 21.5 | 40.3 | 0.1 | 1.2 | 1.1 |
| yz | 1.6 | −2.8 | 0.1 | 24.1 | 1.6 | −0.6 |
| xz | 2.5 | −0.1 | 1.2 | 1.6 | 5.9 | 1.2 |
| xy | 0.9 | −1.8 | 1.1 | −0.6 | 1.2 | 7.2 |

Its least eigenvalue is 5.0 GPa, so it resists every strain. Its inverse is the compliance S, and one over the sum of S's upper left nine entries is the static bulk modulus under even pressure, 27.4 GPa.

#### Grüneisen parameters

The force constants were calculated again in each of the twelve strained cells. A mode with eigenvector e and angular frequency ω then has γᵢ = −⟨e|∂D/∂εᵢ|e⟩/(2ω²) = −∂ln ω/∂εᵢ, where D is the dynamical matrix, and its volume parameter is the mean of γ along x, y and z. The optical modes at Γ are these. Modes within 0.005 THz share their mean. No separate long-range electric term is added to the phonons, so the splitting of longitudinal from transverse optical modes is missing at Γ and rough near it.

| Mode | THz | Mostly | γ xx | γ yy | γ zz | γ volume |
| --- | --- | --- | --- | --- | --- | --- |
| 4 | 1.05 | F 55% | 2.13 | 0.85 | 0.17 | 1.05 |
| 5 | 1.29 | Bi 36% | 1.76 | −0.24 | 0.06 | 0.53 |
| 6 | 1.40 | F 55% | −0.50 | 0.33 | 0.46 | 0.10 |
| 7 | 1.53 | F 64% | −1.53 | −0.59 | 0.41 | −0.57 |
| 8 | 1.58 | F 52% | −0.37 | 1.76 | 2.24 | 1.21 |
| 9 | 1.66 | F 65% | −0.01 | 2.51 | 1.46 | 1.32 |
| 10 | 1.79 | F 60% | 1.47 | 0.98 | 0.53 | 0.99 |
| 11 | 1.83 | F 63% | 0.55 | 2.74 | 0.48 | 1.26 |
| 12 | 1.91 | F 52% | 0.35 | 1.46 | 0.91 | 0.91 |
| 13 | 2.07 | F 61% | 0.63 | 3.71 | 2.16 | 2.17 |
| 14 | 2.13 | F 71% | 1.14 | 2.30 | 1.54 | 1.66 |
| 15 | 2.17 | F 50% | 1.82 | 1.53 | 1.41 | 1.58 |
| 16 | 2.24 | F 59% | 1.44 | 3.19 | 1.14 | 1.92 |
| 17 | 2.43 | F 60% | 0.98 | 1.31 | 3.05 | 1.78 |
| 18 | 2.46 | F 62% | 1.34 | 1.52 | 1.88 | 1.58 |
| 19 | 2.47 | F 51% | 2.17 | 1.87 | 1.51 | 1.85 |
| 20 | 2.56 | F 73% | 1.02 | 1.99 | 2.05 | 1.69 |
| 21 | 2.60 | F 61% | 1.29 | 1.33 | 0.65 | 1.09 |
| 22 | 2.74 | F 49% | 3.87 | 1.95 | 1.61 | 2.48 |
| 23 | 2.81 | F 82% | 1.31 | 0.99 | 0.87 | 1.06 |
| 24 | 2.83 | F 74% | 0.37 | 0.77 | 1.59 | 0.91 |
| 25 | 2.96 | F 49% | 2.08 | 1.79 | 1.26 | 1.71 |
| 26 | 2.98 | F 60% | 1.13 | 1.77 | 1.30 | 1.40 |
| 27 | 3.02 | Bi 51% | 1.05 | 1.37 | 0.76 | 1.06 |
| 28 | 3.15 | F 69% | 0.45 | 2.68 | 2.12 | 1.75 |
| 29 | 3.29 | F 79% | 0.96 | 2.67 | 1.86 | 1.83 |
| 30 | 3.46 | F 64% | 0.13 | 0.20 | 0.85 | 0.39 |
| 31 | 3.51 | F 72% | 0.97 | 1.43 | 1.15 | 1.18 |
| 32 | 3.57 | F 84% | 0.90 | 0.53 | 0.25 | 0.56 |
| 33 | 3.77 | F 58% | 0.48 | 0.80 | 0.60 | 0.63 |
| 34 | 3.97 | F 80% | 0.59 | 0.74 | 0.66 | 0.66 |
| 35 | 4.15 | F 71% | −0.02 | 0.28 | −0.38 | −0.04 |
| 36 | 4.18 | F 52% | 0.55 | 0.57 | 1.73 | 0.95 |
| 37 | 4.70 | F 82% | −0.45 | 0.39 | 0.55 | 0.16 |
| 38 | 4.90 | F 87% | −0.10 | 0.11 | −0.01 | 0.00 |
| 39 | 5.11 | F 92% | 0.30 | 0.30 | 0.18 | 0.26 |
| 40 | 5.22 | F 96% | 0.25 | 0.26 | −0.08 | 0.15 |
| 41 | 5.29 | F 91% | 0.17 | 1.54 | 0.74 | 0.82 |
| 42 | 5.42 | F 92% | 0.49 | 0.79 | 0.35 | 0.54 |
| 43 | 5.67 | F 92% | 0.88 | 0.41 | 0.17 | 0.49 |
| 44 | 5.69 | F 96% | 0.18 | 0.54 | 0.22 | 0.31 |
| 45 | 5.81 | F 92% | 0.22 | 0.57 | 0.50 | 0.43 |
| 46 | 5.89 | F 92% | 0.46 | 0.73 | 0.19 | 0.46 |
| 47 | 5.90 | F 95% | 0.26 | 0.85 | 0.70 | 0.60 |
| 48 | 6.01 | F 97% | 0.17 | 0.69 | 0.11 | 0.32 |
| 49 | 6.20 | F 97% | 0.54 | 0.57 | 0.47 | 0.53 |
| 50 | 6.27 | F 98% | 0.56 | 1.01 | 0.96 | 0.84 |
| 51 | 6.31 | F 96% | 0.09 | 0.73 | 0.28 | 0.37 |
| 52 | 6.62 | F 95% | −0.21 | 0.24 | −0.13 | −0.03 |
| 53 | 6.76 | F 96% | 0.09 | 0.88 | 0.27 | 0.41 |
| 54 | 7.26 | F 96% | −0.08 | 0.34 | 0.46 | 0.24 |
| 55 | 7.59 | F 90% | −0.03 | 0.08 | 0.18 | 0.08 |
| 56 | 7.83 | F 89% | 0.08 | 0.26 | 0.17 | 0.17 |
| 57 | 7.89 | F 87% | 0.09 | 0.29 | 0.19 | 0.19 |
| 58 | 7.92 | F 95% | −0.04 | 0.04 | 0.03 | 0.01 |
| 59 | 7.96 | F 83% | 0.10 | −0.01 | 0.03 | 0.04 |
| 60 | 8.04 | F 88% | −0.12 | 0.10 | −0.09 | −0.04 |
| 61 | 8.18 | F 89% | 0.06 | 0.32 | 0.08 | 0.15 |
| 62 | 8.19 | F 76% | −0.13 | 0.27 | −0.13 | 0.00 |
| 63 | 8.34 | F 95% | 0.03 | −0.03 | 0.00 | 0.00 |
| 64 | 8.40 | F 92% | 0.24 | 0.14 | 0.09 | 0.15 |
| 65 | 8.45 | F 81% | 0.31 | 0.19 | 0.27 | 0.25 |
| 66 | 8.51 | F 89% | 0.19 | 0.28 | 0.22 | 0.23 |
| 67 | 8.58 | F 87% | 0.22 | 0.30 | 0.40 | 0.30 |
| 68 | 8.71 | F 84% | 0.15 | 0.38 | 0.17 | 0.23 |
| 69 | 8.71 | F 81% | 0.19 | 0.37 | 0.38 | 0.31 |
| 70 | 8.82 | F 82% | 0.19 | 0.35 | 0.05 | 0.19 |
| 71 | 8.88 | F 86% | 0.17 | 0.34 | 0.50 | 0.34 |
| 72 | 9.01 | F 87% | 0.25 | 0.26 | 0.05 | 0.19 |
| 73 | 9.11 | F 79% | 0.58 | 0.39 | 0.36 | 0.44 |
| 74 | 9.30 | F 86% | 0.49 | 0.62 | 0.41 | 0.50 |
| 75 | 9.42 | F 95% | 0.36 | 0.61 | 0.55 | 0.51 |
| 76 | 9.52 | F 80% | 0.56 | 0.46 | 0.31 | 0.44 |
| 77 | 9.71 | F 96% | −0.05 | 0.23 | 0.25 | 0.14 |
| 78 | 9.87 | F 88% | 0.42 | 0.71 | 0.43 | 0.52 |
| 79 | 10.00 | F 72% | 0.10 | 0.28 | 0.15 | 0.18 |
| 80 | 10.09 | F 78% | 0.24 | 0.46 | 0.38 | 0.36 |
| 81 | 10.18 | F 79% | 0.20 | 0.17 | −0.12 | 0.08 |
| 82 | 10.37 | F 87% | 0.19 | 0.29 | 0.36 | 0.28 |
| 83 | 10.83 | F 83% | 0.08 | 0.14 | 0.35 | 0.19 |
| 84 | 10.87 | F 86% | 0.14 | 0.15 | 0.26 | 0.18 |
| 85 | 11.20 | F 91% | 0.05 | 0.45 | 0.14 | 0.21 |
| 86 | 11.46 | F 90% | 0.02 | 0.10 | 0.26 | 0.12 |
| 87 | 11.55 | F 85% | 0.17 | 0.67 | 0.14 | 0.33 |
| 88 | 11.69 | F 87% | 0.28 | 0.50 | 0.12 | 0.30 |
| 89 | 12.35 | F 93% | 0.16 | 0.45 | 0.52 | 0.38 |
| 90 | 12.73 | F 97% | 0.19 | 0.24 | 0.36 | 0.26 |
| 91 | 13.18 | F 97% | 0.06 | 0.68 | 0.27 | 0.34 |
| 92 | 13.64 | F 98% | 0.13 | 0.62 | 0.11 | 0.29 |
| 93 | 13.92 | F 98% | 0.19 | 0.56 | 0.22 | 0.32 |
| 94 | 14.49 | F 98% | 0.36 | 0.46 | 0.01 | 0.28 |
| 95 | 15.45 | F 97% | 1.28 | 0.49 | 0.44 | 0.74 |
| 96 | 15.79 | F 84% | 0.74 | 1.26 | 0.60 | 0.87 |
| 97 | 15.95 | F 93% | 1.01 | 0.48 | 0.38 | 0.62 |
| 98 | 16.05 | F 97% | 0.73 | 0.38 | 0.10 | 0.40 |
| 99 | 16.41 | F 77% | 0.15 | 0.47 | 0.41 | 0.34 |
| 100 | 16.82 | F 93% | 0.65 | 0.33 | 0.25 | 0.41 |
| 101 | 17.18 | F 90% | 0.41 | 0.39 | 0.32 | 0.37 |
| 102 | 17.37 | F 87% | 0.05 | 0.27 | 0.01 | 0.11 |
| 103 | 17.44 | F 92% | 0.53 | 0.28 | 0.44 | 0.42 |
| 104 | 17.87 | F 81% | 0.45 | 0.23 | 0.12 | 0.27 |
| 105 | 17.93 | F 84% | 0.36 | 0.36 | 0.22 | 0.31 |
| 106 | 18.26 | F 87% | 0.18 | 0.21 | 0.20 | 0.20 |
| 107 | 18.44 | F 94% | 0.20 | 0.35 | 0.14 | 0.23 |
| 108 | 18.69 | F 90% | 0.31 | 0.17 | 0.33 | 0.27 |
| 109 | 19.03 | F 91% | 0.46 | 0.29 | 0.23 | 0.33 |
| 110 | 19.25 | F 86% | 0.30 | 0.22 | 0.36 | 0.29 |
| 111 | 19.45 | F 89% | 0.38 | 0.11 | 0.27 | 0.25 |
| 112 | 19.64 | F 90% | 0.33 | 0.09 | 0.25 | 0.23 |
| 113 | 20.65 | F 100% | 0.25 | 0.02 | 0.21 | 0.16 |
| 114 | 21.56 | F 85% | 0.09 | 0.06 | 0.10 | 0.08 |
| 115 | 21.72 | F 84% | 0.11 | 0.22 | 0.16 | 0.16 |
| 116 | 21.97 | F 84% | 0.03 | 0.19 | 0.20 | 0.14 |
| 117 | 22.06 | F 83% | 0.05 | 0.28 | 0.25 | 0.19 |
| 118 | 22.21 | F 78% | 0.06 | 0.11 | 0.09 | 0.09 |
| 119 | 22.55 | F 78% | 0.00 | −0.02 | −0.01 | −0.01 |
| 120 | 22.70 | F 78% | 0.11 | 0.01 | 0.11 | 0.08 |

Over the whole mesh, with the branches numbered by frequency at each wave vector:

| Branch | Range (THz) | Mean γ | Its standard deviation | Heat capacity at 300 K (k) | Mostly |
| --- | --- | --- | --- | --- | --- |
| 1 | 0.04 to 0.96 | 0.00 | 1.54 | 0.994 | F 39% |
| 2 | 0.22 to 1.13 | 0.74 | 0.70 | 0.998 | F 41% |
| 3 | 0.35 to 1.29 | 0.92 | 0.62 | 0.998 | F 44% |
| 4 | 0.96 to 1.37 | 0.93 | 0.53 | 0.997 | F 47% |
| 5 | 1.15 to 1.44 | 1.04 | 0.51 | 0.996 | F 46% |
| 6 | 1.26 to 1.55 | 1.13 | 0.44 | 0.996 | F 50% |
| 7 | 1.36 to 1.69 | 1.18 | 0.51 | 0.995 | F 50% |
| 8 | 1.49 to 1.74 | 1.41 | 0.50 | 0.994 | F 55% |
| 9 | 1.64 to 1.82 | 1.40 | 0.57 | 0.994 | F 58% |
| 10 | 1.73 to 1.90 | 1.55 | 0.73 | 0.993 | F 61% |
| 11 | 1.83 to 1.98 | 1.69 | 0.61 | 0.992 | F 62% |
| 12 | 1.91 to 2.07 | 1.83 | 0.56 | 0.992 | F 64% |
| 13 | 1.97 to 2.12 | 1.98 | 0.43 | 0.991 | F 66% |
| 14 | 2.05 to 2.20 | 1.80 | 0.35 | 0.990 | F 63% |
| 15 | 2.12 to 2.26 | 1.57 | 0.34 | 0.990 | F 60% |
| 16 | 2.20 to 2.33 | 1.47 | 0.36 | 0.989 | F 61% |
| 17 | 2.27 to 2.44 | 1.50 | 0.34 | 0.988 | F 61% |
| 18 | 2.34 to 2.50 | 1.51 | 0.27 | 0.988 | F 60% |
| 19 | 2.44 to 2.56 | 1.60 | 0.31 | 0.987 | F 60% |
| 20 | 2.51 to 2.63 | 1.56 | 0.30 | 0.986 | F 62% |
| 21 | 2.55 to 2.71 | 1.45 | 0.27 | 0.985 | F 60% |
| 22 | 2.64 to 2.78 | 1.49 | 0.36 | 0.984 | F 58% |
| 23 | 2.70 to 2.88 | 1.23 | 0.31 | 0.984 | F 61% |
| 24 | 2.81 to 2.93 | 1.31 | 0.28 | 0.983 | F 65% |
| 25 | 2.88 to 3.06 | 1.30 | 0.24 | 0.982 | F 62% |
| 26 | 2.94 to 3.14 | 1.21 | 0.25 | 0.980 | F 62% |
| 27 | 3.06 to 3.23 | 1.48 | 0.25 | 0.979 | F 67% |
| 28 | 3.13 to 3.35 | 1.27 | 0.33 | 0.978 | F 67% |
| 29 | 3.28 to 3.46 | 1.04 | 0.28 | 0.976 | F 71% |
| 30 | 3.38 to 3.57 | 0.83 | 0.22 | 0.975 | F 74% |
| 31 | 3.48 to 3.72 | 0.66 | 0.19 | 0.973 | F 66% |
| 32 | 3.59 to 3.81 | 0.67 | 0.10 | 0.971 | F 68% |
| 33 | 3.77 to 3.92 | 0.61 | 0.13 | 0.969 | F 70% |
| 34 | 3.90 to 4.04 | 0.53 | 0.27 | 0.967 | F 72% |
| 35 | 4.11 to 4.28 | 0.45 | 0.34 | 0.964 | F 60% |
| 36 | 4.20 to 4.58 | 0.34 | 0.25 | 0.960 | F 60% |
| 37 | 4.72 to 4.92 | 0.10 | 0.17 | 0.951 | F 84% |
| 38 | 4.86 to 5.08 | 0.28 | 0.15 | 0.949 | F 86% |
| 39 | 5.01 to 5.20 | 0.30 | 0.11 | 0.946 | F 87% |
| 40 | 5.17 to 5.31 | 0.29 | 0.13 | 0.943 | F 92% |
| 41 | 5.30 to 5.44 | 0.64 | 0.12 | 0.941 | F 89% |
| 42 | 5.43 to 5.64 | 0.54 | 0.09 | 0.937 | F 91% |
| 43 | 5.56 to 5.68 | 0.51 | 0.07 | 0.935 | F 92% |
| 44 | 5.64 to 5.76 | 0.39 | 0.09 | 0.933 | F 92% |
| 45 | 5.75 to 5.85 | 0.42 | 0.07 | 0.931 | F 93% |
| 46 | 5.81 to 5.92 | 0.48 | 0.07 | 0.930 | F 93% |
| 47 | 5.87 to 6.01 | 0.52 | 0.11 | 0.928 | F 94% |
| 48 | 6.01 to 6.07 | 0.38 | 0.09 | 0.926 | F 96% |
| 49 | 6.07 to 6.21 | 0.52 | 0.11 | 0.924 | F 97% |
| 50 | 6.14 to 6.26 | 0.56 | 0.14 | 0.922 | F 97% |
| 51 | 6.31 to 6.43 | 0.44 | 0.05 | 0.918 | F 97% |
| 52 | 6.55 to 6.68 | −0.02 | 0.02 | 0.912 | F 94% |
| 53 | 6.74 to 6.80 | 0.37 | 0.03 | 0.908 | F 95% |
| 54 | 7.27 to 7.37 | 0.23 | 0.02 | 0.893 | F 94% |
| 55 | 7.55 to 7.64 | 0.02 | 0.02 | 0.886 | F 91% |
| 56 | 7.80 to 7.88 | 0.11 | 0.06 | 0.878 | F 88% |
| 57 | 7.87 to 7.95 | 0.07 | 0.05 | 0.877 | F 89% |
| 58 | 7.92 to 7.99 | 0.08 | 0.07 | 0.875 | F 89% |
| 59 | 7.96 to 8.05 | 0.13 | 0.08 | 0.874 | F 89% |
| 60 | 8.03 to 8.11 | 0.08 | 0.10 | 0.872 | F 90% |
| 61 | 8.10 to 8.21 | 0.13 | 0.05 | 0.870 | F 89% |
| 62 | 8.21 to 8.35 | 0.08 | 0.05 | 0.866 | F 84% |
| 63 | 8.31 to 8.39 | 0.10 | 0.05 | 0.864 | F 89% |
| 64 | 8.35 to 8.44 | 0.14 | 0.05 | 0.862 | F 89% |
| 65 | 8.43 to 8.55 | 0.20 | 0.05 | 0.860 | F 89% |
| 66 | 8.49 to 8.62 | 0.22 | 0.05 | 0.858 | F 86% |
| 67 | 8.58 to 8.69 | 0.29 | 0.07 | 0.855 | F 84% |
| 68 | 8.63 to 8.77 | 0.27 | 0.05 | 0.853 | F 84% |
| 69 | 8.71 to 8.87 | 0.31 | 0.05 | 0.850 | F 86% |
| 70 | 8.80 to 8.92 | 0.28 | 0.08 | 0.848 | F 86% |
| 71 | 8.90 to 9.03 | 0.29 | 0.05 | 0.845 | F 83% |
| 72 | 9.00 to 9.17 | 0.35 | 0.05 | 0.841 | F 82% |
| 73 | 9.12 to 9.31 | 0.35 | 0.05 | 0.838 | F 80% |
| 74 | 9.25 to 9.41 | 0.46 | 0.09 | 0.834 | F 92% |
| 75 | 9.39 to 9.52 | 0.45 | 0.07 | 0.829 | F 90% |
| 76 | 9.48 to 9.70 | 0.44 | 0.08 | 0.826 | F 86% |
| 77 | 9.68 to 9.75 | 0.18 | 0.04 | 0.821 | F 93% |
| 78 | 9.78 to 9.91 | 0.43 | 0.05 | 0.817 | F 87% |
| 79 | 9.97 to 10.09 | 0.17 | 0.05 | 0.811 | F 80% |
| 80 | 10.08 to 10.24 | 0.12 | 0.08 | 0.806 | F 79% |
| 81 | 10.16 to 10.35 | 0.19 | 0.05 | 0.802 | F 82% |
| 82 | 10.36 to 10.71 | 0.23 | 0.04 | 0.794 | F 84% |
| 83 | 10.80 to 10.89 | 0.30 | 0.05 | 0.783 | F 88% |
| 84 | 10.89 to 11.17 | 0.16 | 0.04 | 0.776 | F 83% |
| 85 | 11.19 to 11.46 | 0.18 | 0.08 | 0.767 | F 88% |
| 86 | 11.38 to 11.54 | 0.17 | 0.13 | 0.761 | F 87% |
| 87 | 11.56 to 11.79 | 0.38 | 0.12 | 0.754 | F 86% |
| 88 | 11.71 to 11.97 | 0.33 | 0.10 | 0.747 | F 86% |
| 89 | 12.26 to 12.68 | 0.49 | 0.13 | 0.725 | F 95% |
| 90 | 12.68 to 13.09 | 0.18 | 0.17 | 0.711 | F 96% |
| 91 | 13.18 to 13.29 | 0.39 | 0.03 | 0.698 | F 97% |
| 92 | 13.64 to 13.80 | 0.25 | 0.03 | 0.681 | F 98% |
| 93 | 13.92 to 14.00 | 0.32 | 0.01 | 0.671 | F 98% |
| 94 | 14.50 to 14.59 | 0.29 | 0.02 | 0.649 | F 98% |
| 95 | 15.21 to 15.51 | 0.75 | 0.02 | 0.619 | F 96% |
| 96 | 15.66 to 15.93 | 0.67 | 0.08 | 0.603 | F 93% |
| 97 | 15.78 to 16.06 | 0.65 | 0.08 | 0.599 | F 89% |
| 98 | 15.96 to 16.34 | 0.45 | 0.05 | 0.590 | F 94% |
| 99 | 16.27 to 16.51 | 0.37 | 0.02 | 0.580 | F 82% |
| 100 | 16.44 to 16.90 | 0.35 | 0.07 | 0.570 | F 89% |
| 101 | 16.77 to 17.31 | 0.35 | 0.02 | 0.560 | F 92% |
| 102 | 17.36 to 17.60 | 0.22 | 0.07 | 0.544 | F 86% |
| 103 | 17.47 to 17.81 | 0.26 | 0.05 | 0.537 | F 90% |
| 104 | 17.76 to 17.95 | 0.28 | 0.01 | 0.528 | F 85% |
| 105 | 17.91 to 18.29 | 0.32 | 0.03 | 0.518 | F 86% |
| 106 | 18.18 to 18.44 | 0.22 | 0.04 | 0.511 | F 90% |
| 107 | 18.45 to 18.89 | 0.27 | 0.03 | 0.498 | F 90% |
| 108 | 18.66 to 19.09 | 0.27 | 0.03 | 0.491 | F 88% |
| 109 | 18.96 to 19.40 | 0.32 | 0.03 | 0.482 | F 88% |
| 110 | 19.21 to 19.62 | 0.31 | 0.02 | 0.474 | F 90% |
| 111 | 19.47 to 19.96 | 0.27 | 0.04 | 0.463 | F 87% |
| 112 | 19.65 to 20.14 | 0.30 | 0.03 | 0.456 | F 84% |
| 113 | 20.64 to 20.67 | 0.16 | 0.00 | 0.432 | F 100% |
| 114 | 21.57 to 21.68 | 0.08 | 0.01 | 0.401 | F 84% |
| 115 | 21.71 to 21.84 | 0.17 | 0.01 | 0.397 | F 84% |
| 116 | 21.93 to 22.02 | 0.15 | 0.01 | 0.391 | F 84% |
| 117 | 22.04 to 22.20 | 0.17 | 0.02 | 0.386 | F 82% |
| 118 | 22.21 to 22.46 | 0.10 | 0.01 | 0.380 | F 78% |
| 119 | 22.49 to 22.71 | 0.03 | 0.02 | 0.372 | F 78% |
| 120 | 22.71 to 22.89 | 0.06 | 0.01 | 0.365 | F 77% |

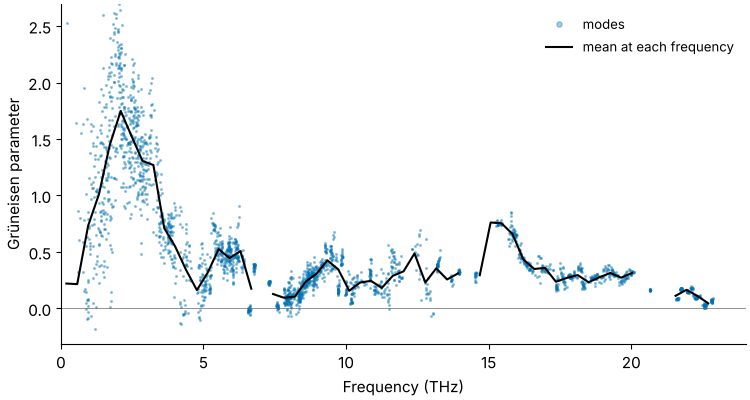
The volume Grüneisen parameters of 2,500 modes of F1 picked at random from the mesh, of which 26 lie outside the plot. A positive one softens as the crystal swells. Modes with a negative one hold 2.8% of the heat capacity at 300 K.

#### Expansion to first order

Warming at a fixed cell builds up a thermal pressure, positive in compression, whose slope with temperature is Σ c·γᵢ/V over the modes, where c is a mode's heat capacity. Letting the cell yield turns that into α = S·Σ c·γ/V. At 300 K, Cv = 2.4341 k per atom and V = 14.897 Å³ per atom, so Cv/V = 2.2560 MPa/K.

| Direction | γ, weighted by heat capacity | Thermal pressure's slope (MPa/K) | α (10⁻⁶/K) |
| --- | --- | --- | --- |
| xx | 0.533 | 1.203 | 9.64 |
| yy | 0.766 | 1.728 | 24.03 |
| zz | 0.558 | 1.259 | 14.99 |
| yz | −0.096 | −0.217 | −6.60 |
| xz | 0.031 | 0.070 | 2.51 |
| xy | 0.060 | 0.135 | 20.60 |

The first three add up to a volume coefficient of 48.7×10⁻⁶/K, and the shears are engineering strains. The tensor's principal values are 3.6, 15.2, 29.8×10⁻⁶/K. Zero-point motion alone swells the static cell by 0.73% in volume. The heat capacity at constant pressure adds T·V·α·C·α, which is 0.0247 k per atom at 300 K.

| T (K) | γ = αBV/Cv | α along a (10⁻⁶/K) | along b | along c | α volume | Volume over the static one (%) | Cp (J/(K mol of atoms)) |
| --- | --- | --- | --- | --- | --- | --- | --- |
| 30 | 1.125 | 2.87 | 7.72 | 3.53 | 12.64 | 0.742 | 2.766 |
| 40 | 1.125 | 4.12 | 10.73 | 5.62 | 18.68 | 0.758 | 4.092 |
| 50 | 1.081 | 5.03 | 13.01 | 7.23 | 23.30 | 0.779 | 5.312 |
| 75 | 0.942 | 6.37 | 17.10 | 9.73 | 30.82 | 0.847 | 8.076 |
| 100 | 0.833 | 7.10 | 20.07 | 11.18 | 35.42 | 0.930 | 10.498 |
| 125 | 0.760 | 7.60 | 22.39 | 12.19 | 38.66 | 1.023 | 12.570 |
| 150 | 0.710 | 8.02 | 24.21 | 12.94 | 41.12 | 1.123 | 14.326 |
| 200 | 0.649 | 8.71 | 26.76 | 14.01 | 44.66 | 1.338 | 17.069 |
| 250 | 0.614 | 9.24 | 28.35 | 14.72 | 47.03 | 1.568 | 19.031 |
| 300 | 0.592 | 9.63 | 29.37 | 15.20 | 48.66 | 1.807 | 20.444 |
| 350 | 0.578 | 9.92 | 30.06 | 15.54 | 49.80 | 2.054 | 21.475 |
| 400 | 0.568 | 10.13 | 30.54 | 15.79 | 50.63 | 2.305 | 22.243 |
| 450 | 0.561 | 10.29 | 30.88 | 15.97 | 51.24 | 2.559 | 22.829 |
| 500 | 0.556 | 10.42 | 31.13 | 16.10 | 51.70 | 2.817 | 23.285 |
| 600 | 0.549 | 10.59 | 31.47 | 16.29 | 52.33 | 3.337 | 23.945 |
| 700 | 0.545 | 10.70 | 31.69 | 16.41 | 52.74 | 3.863 | 24.397 |
| 800 | 0.542 | 10.77 | 31.83 | 16.49 | 53.00 | 4.392 | 24.730 |
| 900 | 0.540 | 10.82 | 31.92 | 16.54 | 53.19 | 4.923 | 24.989 |
| 1000 | 0.538 | 10.86 | 31.99 | 16.58 | 53.33 | 5.455 | 25.201 |

Under 30 K the mesh is too coarse for the few modes that count.

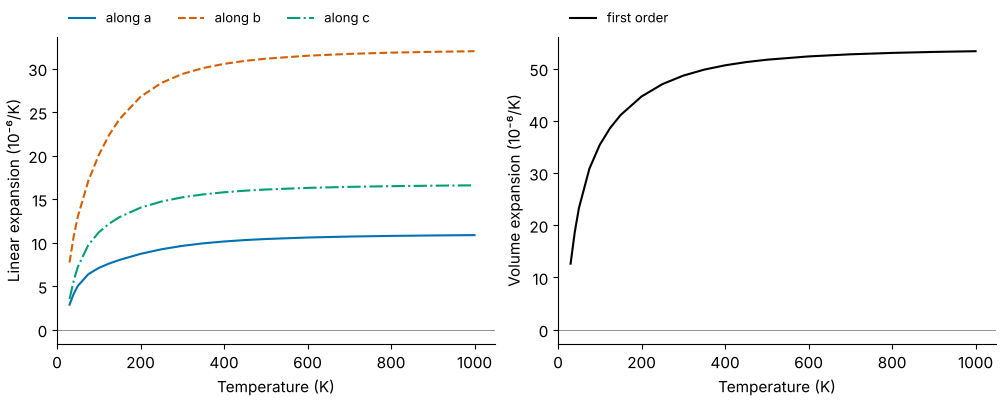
The coefficients of thermal expansion of F1, along the conventional cell's axes to first order (left) and of its volume (right).

#### The quasi-harmonic approximation over volume

At each of these volumes the cell's shape and the atoms were relaxed in the static potential, and the phonons were calculated again. Energies are in meV per atom, the static one being measured from the static minimum.

| Change (%) | Volume (Å³/atom) | Static energy | Static pressure (GPa) | Lowest mode (THz) | Mean (THz) | Phonons' free energy at 0 K | 300 K | 600 K | 900 K | In the fit |
| --- | --- | --- | --- | --- | --- | --- | --- | --- | --- | --- |
| −3.5 | 14.375 | 1.63 | 1.004 | 0.10i | 9.166 | 56.86 | 16.86 | −88.03 | −230.53 | no |
| −2.0 | 14.599 | 0.53 | 0.574 | 0.08i | 9.119 | 56.57 | 16.16 | −89.32 | −232.44 | no |
| −1.0 | 14.748 | 0.13 | 0.281 | 0.06 | 9.087 | 56.37 | 15.69 | −90.19 | −233.72 | no |
| 0.0 | 14.897 | 0.00 | 0.000 | 0.05 | 9.057 | 56.18 | 15.23 | −91.04 | −234.98 | no |
| 1.0 | 15.046 | 0.13 | −0.267 | 0.04i | 9.027 | 56.00 | 14.77 | −91.89 | −236.22 | no |
| 2.0 | 15.194 | 0.49 | −0.518 | 0.04i | 8.999 | 55.83 | 14.32 | −92.74 | −237.48 | no |
| 3.5 | 15.418 | 1.46 | −0.866 | 0.06i | 8.959 | 55.58 | 13.64 | −93.99 | −239.33 | no |
| 5.0 | 15.641 | 2.89 | −1.179 | 0.02i | 8.922 | 55.35 | 12.96 | −95.28 | −241.24 | no |
| 7.0 | 15.939 | 5.43 | −1.541 | 0.07i | 8.876 | 55.06 | 12.06 | −96.97 | −243.73 | no |
| 9.5 | 16.312 | 9.45 | −1.900 | 0.09i | 8.828 | 54.76 | 10.90 | −99.19 | −247.05 | no |

Modes that are imaginary or under 0.1 THz are left out of the sums, and take their entropy with them. So the fit uses the longest run of volumes round the static one in which a real lowest mode keeps a third of its frequency, the share that is left out changes by under 0.05%, the cell relaxed, and the results lie on smooth curves.

Fewer than five volumes remain, or the least free energy lies outside them even at 0 K, so this route gives no value.

#### Error bars

The first-order calculation was repeated with a supercell of 1120 atoms, a mesh of 6×6×6 and strains of ±1.0%. Its lowest mode is 0.30i THz. At 300 K the two runs give the following.

| Run | α along a (10⁻⁶/K) | along b | along c | α volume | γ = αBV/Cv | Static B (GPa) | Cp (J/(K mol of atoms)) | Entropy (J/(K mol of atoms)) |
| --- | --- | --- | --- | --- | --- | --- | --- | --- |
| Main | 9.63 | 29.37 | 15.20 | 48.66 | 0.59 | 27.44 | 20.44 | 25.82 |
| Repeated | 10.68 | 29.27 | 14.99 | 48.44 | 0.59 | 27.46 | 20.43 | 25.81 |

The potential was tested against r²SCAN+rVV10 in a cell of 40 atoms of F1, at rest and with every atom moved at random by about 0.06 Å along each axis, one way and then the opposite way. The part of the forces that changes sign is harmonic, and the part that keeps its sign is anharmonic.

| Part | DFT's rms force (eV/Å) | The potential's over DFT's, by least squares | Rms miss |
| --- | --- | --- | --- |
| Harmonic | 1.4954 | 0.96 | 5% |
| Anharmonic | 0.4412 | 0.93 | 8% |

Scaling each set of constants to match DFT gives a further row. The expansion goes as the cubic constants over the square of the harmonic ones, γ as their plain ratio, B as the harmonic ones, and the entropy as −1.5R times their logarithm.

| Value | Source | Arithmetic | Change |
| --- | --- | --- | --- |
| Volume expansion, first order (10⁻⁶/K) | supercell, mesh and strain | 48.44 − 48.66 | −0.22 |
| Volume expansion, first order (10⁻⁶/K) | the potential against DFT | 48.66 × (0.96²/0.93 − 1) | −0.44 |
| Grüneisen parameter, αBV/Cv | supercell, mesh and strain | 0.59 − 0.59 | 0.00 |
| Grüneisen parameter, αBV/Cv | the potential against DFT | 0.59 × (0.96/0.93 − 1) | 0.02 |
| Cp (J/(K mol of atoms)) | supercell, mesh and strain | 20.43 − 20.44 | −0.01 |
| Cp (J/(K mol of atoms)) | the expansion's bar | 2 × 0.49/48.66 × 0.21, which is Cp − Cv | 0.00 |
| Vibrational entropy (J/(K mol of atoms)) | supercell, mesh and strain | 25.81 − 25.82 | −0.01 |
| Vibrational entropy (J/(K mol of atoms)) | the potential against DFT | 1.5R × ln 0.96 | −0.51 |
| Static bulk modulus (GPa) | supercell, mesh and strain | 27.46 − 27.44 | 0.02 |
| Static bulk modulus (GPa) | the potential against DFT | 27.44 × (1/0.96 − 1) | 1.14 |

A value's bar is the root of the sum of the squares of its changes, and at least one in the last place that is printed.

### The polymorph's values

| At 300 K | Value | Error bar | The bar covers |
| --- | --- | --- | --- |
| Volume expansion, first order (10⁻⁶/K) | 48.7 | ±0.5 | supercell, mesh and strain; the potential against DFT |
| Grüneisen parameter, αBV/Cv | 0.59 | ±0.02 | supercell, mesh and strain; the potential against DFT |
| Cp (J/(K mol of atoms)) | 20.44 | ±0.01 | supercell, mesh and strain; the expansion's bar |
| Vibrational entropy (J/(K mol of atoms)) | 25.82 | ±0.51 | supercell, mesh and strain; the potential against DFT |
| Static bulk modulus (GPa) | 27.4 | ±1.1 | supercell, mesh and strain; the potential against DFT |
| Cp (J/(g K)) | 0.469 | ±0.001 | supercell, mesh and strain; the expansion's bar |
| Debye temperature of the hot limit, from the mean square frequency (K) | 681 | not calculated | nothing |

The linear expansion of F1 at 300 K, to first order and in 10⁻⁶/K, is:

| Run | Along a | Along b | Along c | Least principal value | Middle | Greatest |
| --- | --- | --- | --- | --- | --- | --- |
| Main | 9.6 | 29.4 | 15.2 | 3.6 | 15.2 | 29.8 |
| Repeated with other settings | 10.7 | 29.3 | 15.0 | 3.6 | 15.0 | 29.9 |

As a test, six supercells were drawn from the harmonic phonons' own distribution of displacements, with zero-point motion. This is the rms force that the harmonic constants miss in them, as a share of the whole, at the first of 100, 300 and 600 K where it passes 40%. The test's supercell is smaller than the phonons', and has harmonic constants of its own. A large share need not shift an element's mean frequency much.

| T (K) | All atoms of F1 | F | Ge | Sb | Bi |
| --- | --- | --- | --- | --- | --- |
| 600 | 48% | 52% | 42% | 40% | 47% |

No bar covers anharmonicity beyond the quasi-harmonic level or the functional's error. The test against DFT enters only as overall ratios of the forces in a fixed cell, and strains nothing, so the potential's error can be far over these bars, most of all in the bulk modulus. For F1 the route over volume gave too little to compare with, so the expansion's bar lacks the two theories' difference, which may be its largest part. With the force constants interpolated between the supercell's own wave vectors, F1 has imaginary modes down to 0.17i THz, which are left out of any sum that meets them. At q = (0, 1/8, −1/8) in the conventional cell's reciprocal axes, interpolation gives 0.17i THz, and a supercell that holds that wave vector gives 0.23 THz. So that mode is an artefact of the interpolation. In F1 48% of the rms force at 600 K isn't harmonic, so its values at that temperature and above are rough. No separate long-range electric term is added to the phonons, so the splitting of longitudinal from transverse optical modes is missing at Γ and rough near it. Values above room temperature assume that the phase survives.

## Thermal conductivity of the lattice of polymorph F1

The phonons here are calculated in the learned interatomic potential that was used for the structure search.

Phonons carry heat in two ways. Each mode travels as a particle until it is scattered, which gives κ = Σ c·v·v·τ/V from its heat capacity c, group velocity v and lifetime τ. Where branches lie closer together than their widths, heat also passes between them like a wave. That second part, the coherence, comes from the terms of the Green–Kubo formula that join two different branches at one wave vector, each weighted by a Lorentzian of their difference in frequency with the sum of their widths. It is negligible in simple crystals, but its share grows with temperature, and it can dominate in large or soft cells. Both need the modes' widths, and so the cubic part of the energy.

Polymorph F1's values are those of ordering F1-1 (P1, 40 atoms) alone. It stands for 100% of the weight at 300 K, which is its own and that of any other orderings that weren't calculated and are assigned to it. It is periodic, so disorder among the sites isn't included.

### Polymorph F1

The structure (40 atoms in the primitive cell) is at rest in the potential, and its harmonic constants come from a supercell of 2720 atoms.

#### How anharmonic it is

Six supercells were drawn at each temperature from the harmonic phonons' own distribution of displacements, with zero-point motion and without modes under 0.3 THz. The measure is the rms of the force that the harmonic constants miss, over the rms of the whole force. The test's supercell is smaller than the phonons', and has harmonic constants of its own. Perturbation theory is taken here to be rough where that passes 0.4.

| T (K) | All atoms | F | Ge | Sb | Bi |
| --- | --- | --- | --- | --- | --- |
| 100 | 0.206 | 0.204 | 0.231 | 0.193 | 0.246 |
| 300 | 0.340 | 0.366 | 0.308 | 0.295 | 0.350 |
| 600 | 0.479 | 0.516 | 0.421 | 0.399 | 0.472 |

#### Third-order force constants

Each atom of the primitive cell was moved by ±0.03 Å along each axis, together with each atom within 5.28 Å of it, in a supercell of 160 atoms. That took 59,544 supercells. From the force F on a third atom, Φ = −[F(+,+) − F(+,−) − F(−,+) + F(−,−)]/(4h²), where h is the step. The constants were kept for the 32,746 ordered sets of three atoms, the first in the primitive cell, that all lie within that range of one another. They should not depend on the order of the three, and averaging over the orders changed them by 0.24%. They should also sum to zero over any one atom, since moving the whole crystal costs nothing. The cut-off breaks that rule slightly, and restoring it changed them by 0.88%.

#### Widths

A mode decays into two others, or merges with one, at a rate given by the golden rule, and its width is that rate over 2π. The sum runs over a mesh of 100 wave vectors, of which 51 are distinct, with tetrahedra for the conservation of energy. Natural isotopes add a width that doesn't depend on temperature. Widths here are full widths in THz, and a lifetime is τ = 1/(2π × width). These are the optical modes at Γ. The rule fails for a mode that is wider than its frequency, and overstates the isotopes' width in a flat branch. No separate long-range electric term is added to the phonons, so the splitting of longitudinal from transverse optical modes is missing at Γ and rough near it.

| Mode | THz | Width at 100 K | 300 K | 600 K | From isotopes | Lifetime at 300 K (ps) |
| --- | --- | --- | --- | --- | --- | --- |
| 4 | 1.05 | 0.0264 | 0.0859 | 0.1735 | 0.0001 | 1.85 |
| 5 | 1.29 | 0.0186 | 0.0614 | 0.1246 | 0.0000 | 2.59 |
| 6 | 1.40 | 0.0270 | 0.0887 | 0.1797 | 0.0000 | 1.79 |
| 7 | 1.53 | 0.0273 | 0.0911 | 0.1849 | 0.0000 | 1.75 |
| 8 | 1.58 | 0.0232 | 0.0766 | 0.1552 | 0.0001 | 2.08 |
| 9 | 1.66 | 0.0262 | 0.0891 | 0.1814 | 0.0001 | 1.78 |
| 10 | 1.79 | 0.0296 | 0.1001 | 0.2038 | 0.0002 | 1.59 |
| 11 | 1.83 | 0.0266 | 0.0895 | 0.1820 | 0.0000 | 1.78 |
| 12 | 1.91 | 0.0246 | 0.0852 | 0.1745 | 0.0000 | 1.87 |
| 13 | 2.07 | 0.0415 | 0.1377 | 0.2802 | 0.0000 | 1.16 |
| 14 | 2.13 | 0.0294 | 0.1006 | 0.2053 | 0.0001 | 1.58 |
| 15 | 2.17 | 0.0363 | 0.1240 | 0.2537 | 0.0000 | 1.28 |
| 16 | 2.24 | 0.0356 | 0.1212 | 0.2478 | 0.0001 | 1.31 |
| 17 | 2.43 | 0.0485 | 0.1669 | 0.3428 | 0.0002 | 0.953 |
| 18 | 2.46 | 0.0384 | 0.1276 | 0.2592 | 0.0001 | 1.25 |
| 19 | 2.47 | 0.0429 | 0.1418 | 0.2886 | 0.0000 | 1.12 |
| 20 | 2.56 | 0.0455 | 0.1518 | 0.3082 | 0.0000 | 1.05 |
| 21 | 2.60 | 0.0377 | 0.1288 | 0.2629 | 0.0001 | 1.23 |
| 22 | 2.74 | 0.0470 | 0.1599 | 0.3263 | 0.0001 | 0.995 |
| 23 | 2.81 | 0.0455 | 0.1512 | 0.3071 | 0.0001 | 1.05 |
| 24 | 2.83 | 0.0494 | 0.1729 | 0.3544 | 0.0001 | 0.920 |
| 25 | 2.96 | 0.0586 | 0.1960 | 0.3994 | 0.0001 | 0.812 |
| 26 | 2.98 | 0.0669 | 0.2263 | 0.4620 | 0.0000 | 0.703 |
| 27 | 3.02 | 0.0418 | 0.1425 | 0.2913 | 0.0000 | 1.12 |
| 28 | 3.15 | 0.0594 | 0.1877 | 0.3792 | 0.0001 | 0.847 |
| 29 | 3.29 | 0.0657 | 0.2142 | 0.4336 | 0.0000 | 0.743 |
| 30 | 3.46 | 0.0501 | 0.1662 | 0.3383 | 0.0000 | 0.958 |
| 31 | 3.51 | 0.0701 | 0.2389 | 0.4875 | 0.0000 | 0.666 |
| 32 | 3.57 | 0.0549 | 0.1823 | 0.3708 | 0.0000 | 0.873 |
| 33 | 3.77 | 0.0519 | 0.1778 | 0.3650 | 0.0001 | 0.895 |
| 34 | 3.97 | 0.0615 | 0.2177 | 0.4498 | 0.0001 | 0.731 |
| 35 | 4.15 | 0.0674 | 0.2482 | 0.5202 | 0.0013 | 0.638 |
| 36 | 4.18 | 0.0733 | 0.2788 | 0.5886 | 0.0011 | 0.569 |
| 37 | 4.70 | 0.0885 | 0.2964 | 0.6052 | 0.0000 | 0.537 |
| 38 | 4.90 | 0.0789 | 0.2594 | 0.5285 | 0.0001 | 0.613 |
| 39 | 5.11 | 0.0763 | 0.2598 | 0.5327 | 0.0003 | 0.612 |
| 40 | 5.22 | 0.0846 | 0.2664 | 0.5391 | 0.0000 | 0.597 |
| 41 | 5.29 | 0.1093 | 0.3663 | 0.7493 | 0.0000 | 0.434 |
| 42 | 5.42 | 0.0699 | 0.2268 | 0.4623 | 0.0000 | 0.702 |
| 43 | 5.67 | 0.0711 | 0.2367 | 0.4845 | 0.0000 | 0.672 |
| 44 | 5.69 | 0.0662 | 0.2074 | 0.4206 | 0.0000 | 0.767 |
| 45 | 5.81 | 0.0714 | 0.2420 | 0.4966 | 0.0000 | 0.658 |
| 46 | 5.89 | 0.0686 | 0.2385 | 0.4929 | 0.0000 | 0.667 |
| 47 | 5.90 | 0.0554 | 0.1895 | 0.3920 | 0.0000 | 0.840 |
| 48 | 6.01 | 0.0701 | 0.2294 | 0.4683 | 0.0000 | 0.694 |
| 49 | 6.20 | 0.0682 | 0.2282 | 0.4675 | 0.0000 | 0.698 |
| 50 | 6.27 | 0.0789 | 0.2599 | 0.5317 | 0.0000 | 0.612 |
| 51 | 6.31 | 0.0728 | 0.2649 | 0.5488 | 0.0000 | 0.601 |
| 52 | 6.62 | 0.0834 | 0.3014 | 0.6241 | 0.0001 | 0.528 |
| 53 | 6.76 | 0.1146 | 0.4131 | 0.8533 | 0.0001 | 0.385 |
| 54 | 7.26 | 0.0977 | 0.3313 | 0.6799 | 0.0000 | 0.480 |
| 55 | 7.59 | 0.0952 | 0.2960 | 0.6010 | 0.0025 | 0.533 |
| 56 | 7.83 | 0.0832 | 0.2437 | 0.4912 | 0.0003 | 0.652 |
| 57 | 7.89 | 0.0556 | 0.1641 | 0.3313 | 0.0001 | 0.969 |
| 58 | 7.92 | 0.0544 | 0.1548 | 0.3103 | 0.0001 | 1.03 |
| 59 | 7.96 | 0.0528 | 0.1621 | 0.3299 | 0.0009 | 0.976 |
| 60 | 8.04 | 0.0746 | 0.2114 | 0.4242 | 0.0001 | 0.753 |
| 61 | 8.18 | 0.0862 | 0.2562 | 0.5182 | 0.0001 | 0.621 |
| 62 | 8.19 | 0.0420 | 0.1229 | 0.2482 | 0.0000 | 1.30 |
| 63 | 8.34 | 0.0440 | 0.1225 | 0.2453 | 0.0002 | 1.30 |
| 64 | 8.40 | 0.0559 | 0.1521 | 0.3028 | 0.0003 | 1.04 |
| 65 | 8.45 | 0.0543 | 0.1634 | 0.3308 | 0.0001 | 0.974 |
| 66 | 8.51 | 0.0700 | 0.1960 | 0.3926 | 0.0000 | 0.812 |
| 67 | 8.58 | 0.0472 | 0.1348 | 0.2710 | 0.0003 | 1.18 |
| 68 | 8.71 | 0.0868 | 0.2544 | 0.5127 | 0.0005 | 0.624 |
| 69 | 8.71 | 0.0396 | 0.1145 | 0.2310 | 0.0007 | 1.38 |
| 70 | 8.82 | 0.0854 | 0.2500 | 0.5071 | 0.0004 | 0.635 |
| 71 | 8.88 | 0.0493 | 0.1378 | 0.2763 | 0.0006 | 1.15 |
| 72 | 9.01 | 0.0768 | 0.2181 | 0.4394 | 0.0001 | 0.729 |
| 73 | 9.11 | 0.0732 | 0.2092 | 0.4212 | 0.0007 | 0.758 |
| 74 | 9.30 | 0.0872 | 0.2519 | 0.5074 | 0.0002 | 0.631 |
| 75 | 9.42 | 0.0657 | 0.2034 | 0.4154 | 0.0000 | 0.782 |
| 76 | 9.52 | 0.0838 | 0.2508 | 0.5095 | 0.0007 | 0.633 |
| 77 | 9.71 | 0.0799 | 0.2261 | 0.4533 | 0.0004 | 0.702 |
| 78 | 9.87 | 0.1164 | 0.3216 | 0.6434 | 0.0004 | 0.494 |
| 79 | 10.00 | 0.0594 | 0.1781 | 0.3626 | 0.0553 | 0.682 |
| 80 | 10.09 | 0.1224 | 0.3555 | 0.7172 | 0.0008 | 0.447 |
| 81 | 10.18 | 0.0830 | 0.2529 | 0.5145 | 0.0107 | 0.604 |
| 82 | 10.37 | 0.1189 | 0.3256 | 0.6512 | 0.0004 | 0.488 |
| 83 | 10.83 | 0.0827 | 0.2519 | 0.5124 | 0.0406 | 0.544 |
| 84 | 10.87 | 0.1242 | 0.3293 | 0.6549 | 0.0005 | 0.483 |
| 85 | 11.20 | 0.1243 | 0.3376 | 0.6739 | 0.0003 | 0.471 |
| 86 | 11.46 | 0.3107 | 0.7402 | 1.4456 | 0.0051 | 0.214 |
| 87 | 11.55 | 0.2646 | 0.6224 | 1.2144 | 0.0000 | 0.256 |
| 88 | 11.69 | 0.3775 | 0.8420 | 1.6263 | 0.0033 | 0.188 |
| 89 | 12.35 | 0.2107 | 0.5127 | 1.0059 | 0.0001 | 0.310 |
| 90 | 12.73 | 0.2750 | 0.6252 | 1.2114 | 0.0000 | 0.255 |
| 91 | 13.18 | 0.1814 | 0.6048 | 1.2555 | 0.0002 | 0.263 |
| 92 | 13.64 | 0.2286 | 0.6968 | 1.4200 | 0.0000 | 0.228 |
| 93 | 13.92 | 0.2043 | 0.6728 | 1.3876 | 0.0000 | 0.237 |
| 94 | 14.49 | 0.2526 | 0.6720 | 1.3378 | 0.0000 | 0.237 |
| 95 | 15.45 | 0.1147 | 0.2982 | 0.5935 | 0.0001 | 0.534 |
| 96 | 15.79 | 0.2734 | 0.6509 | 1.2658 | 0.0127 | 0.240 |
| 97 | 15.95 | 0.1397 | 0.3383 | 0.6656 | 0.0022 | 0.467 |
| 98 | 16.05 | 0.1053 | 0.2615 | 0.5183 | 0.0000 | 0.609 |
| 99 | 16.41 | 0.2913 | 0.7369 | 1.4532 | 0.0471 | 0.203 |
| 100 | 16.82 | 0.1571 | 0.3640 | 0.7056 | 0.0007 | 0.436 |
| 101 | 17.18 | 0.1736 | 0.3919 | 0.7559 | 0.0004 | 0.406 |
| 102 | 17.37 | 0.6385 | 1.2878 | 2.4194 | 0.0215 | 0.122 |
| 103 | 17.44 | 0.0947 | 0.2295 | 0.4476 | 0.0005 | 0.692 |
| 104 | 17.87 | 0.0838 | 0.1977 | 0.3822 | 0.0054 | 0.784 |
| 105 | 17.93 | 0.0867 | 0.2103 | 0.4092 | 0.0000 | 0.757 |
| 106 | 18.26 | 0.1507 | 0.3259 | 0.6197 | 0.0017 | 0.486 |
| 107 | 18.44 | 0.2114 | 0.3964 | 0.7342 | 0.0000 | 0.401 |
| 108 | 18.69 | 0.1479 | 0.3155 | 0.5988 | 0.0008 | 0.503 |
| 109 | 19.03 | 0.0823 | 0.1727 | 0.3259 | 0.0005 | 0.919 |
| 110 | 19.25 | 0.1462 | 0.2803 | 0.5201 | 0.0004 | 0.567 |
| 111 | 19.45 | 0.1177 | 0.2372 | 0.4441 | 0.0009 | 0.668 |
| 112 | 19.64 | 0.1291 | 0.2580 | 0.4815 | 0.0023 | 0.611 |
| 113 | 20.65 | 0.0220 | 0.0542 | 0.1057 | 0.0000 | 2.94 |
| 114 | 21.56 | 0.0295 | 0.0549 | 0.1005 | 0.0002 | 2.89 |
| 115 | 21.72 | 0.0340 | 0.0607 | 0.1100 | 0.0026 | 2.52 |
| 116 | 21.97 | 0.0408 | 0.0708 | 0.1273 | 0.0149 | 1.86 |
| 117 | 22.06 | 0.0319 | 0.0562 | 0.1015 | 0.0003 | 2.82 |
| 118 | 22.21 | 0.0611 | 0.1014 | 0.1805 | 0.0003 | 1.56 |
| 119 | 22.55 | 0.0843 | 0.1313 | 0.2300 | 0.1425 | 0.581 |
| 120 | 22.70 | 0.0367 | 0.0719 | 0.1327 | 0.0000 | 2.21 |

Over the whole mesh at 300 K, with the branches numbered by frequency and the means weighted by heat capacity:

| Branch | Mean THz | Heat capacity (kJ/(m³ K)) | Mean speed (km/s) | Mean width (THz) | Particle conductivity (mW/(m K)) |
| --- | --- | --- | --- | --- | --- |
| 1 | 0.69 | 22.9 | 1.185 | 0.0407 | 109.3 |
| 2 | 0.87 | 22.9 | 1.162 | 0.0503 | 57.2 |
| 3 | 1.04 | 22.9 | 0.935 | 0.0611 | 31.7 |
| 4 | 1.19 | 23.1 | 0.614 | 0.0680 | 9.1 |
| 5 | 1.32 | 23.1 | 0.534 | 0.0714 | 6.1 |
| 6 | 1.44 | 23.1 | 0.481 | 0.0784 | 4.6 |
| 7 | 1.54 | 23.1 | 0.476 | 0.0853 | 4.1 |
| 8 | 1.64 | 23.0 | 0.457 | 0.0907 | 3.6 |
| 9 | 1.73 | 23.0 | 0.350 | 0.0926 | 2.2 |
| 10 | 1.82 | 23.0 | 0.373 | 0.0997 | 2.0 |
| 11 | 1.91 | 23.0 | 0.284 | 0.1034 | 1.2 |
| 12 | 1.98 | 23.0 | 0.330 | 0.1041 | 1.5 |
| 13 | 2.05 | 23.0 | 0.290 | 0.1047 | 1.3 |
| 14 | 2.12 | 23.0 | 0.231 | 0.1079 | 0.8 |
| 15 | 2.19 | 22.9 | 0.300 | 0.1109 | 1.2 |
| 16 | 2.27 | 22.9 | 0.310 | 0.1101 | 1.3 |
| 17 | 2.35 | 22.9 | 0.331 | 0.1169 | 1.4 |
| 18 | 2.42 | 22.9 | 0.313 | 0.1256 | 1.2 |
| 19 | 2.50 | 22.9 | 0.269 | 0.1346 | 0.8 |
| 20 | 2.56 | 22.8 | 0.254 | 0.1346 | 0.7 |
| 21 | 2.62 | 22.8 | 0.296 | 0.1379 | 0.9 |
| 22 | 2.71 | 22.8 | 0.276 | 0.1509 | 0.7 |
| 23 | 2.79 | 22.8 | 0.283 | 0.1550 | 0.7 |
| 24 | 2.87 | 22.8 | 0.259 | 0.1638 | 0.6 |
| 25 | 2.95 | 22.7 | 0.293 | 0.1741 | 0.7 |
| 26 | 3.05 | 22.7 | 0.280 | 0.1857 | 0.6 |
| 27 | 3.13 | 22.7 | 0.238 | 0.1909 | 0.4 |
| 28 | 3.25 | 22.7 | 0.390 | 0.1943 | 1.1 |
| 29 | 3.36 | 22.6 | 0.304 | 0.2048 | 0.6 |
| 30 | 3.48 | 22.6 | 0.290 | 0.2128 | 0.6 |
| 31 | 3.60 | 22.5 | 0.343 | 0.2175 | 0.8 |
| 32 | 3.74 | 22.5 | 0.301 | 0.2195 | 0.6 |
| 33 | 3.86 | 22.4 | 0.231 | 0.1989 | 0.4 |
| 34 | 3.97 | 22.4 | 0.253 | 0.2223 | 0.5 |
| 35 | 4.18 | 22.3 | 0.256 | 0.2680 | 0.4 |
| 36 | 4.39 | 22.2 | 0.657 | 0.2789 | 2.4 |
| 37 | 4.84 | 22.0 | 0.299 | 0.2933 | 0.4 |
| 38 | 4.96 | 22.0 | 0.317 | 0.2724 | 0.6 |
| 39 | 5.10 | 21.9 | 0.270 | 0.2966 | 0.4 |
| 40 | 5.24 | 21.9 | 0.188 | 0.2747 | 0.2 |
| 41 | 5.37 | 21.8 | 0.245 | 0.3219 | 0.3 |
| 42 | 5.52 | 21.7 | 0.234 | 0.2626 | 0.4 |
| 43 | 5.63 | 21.7 | 0.189 | 0.2151 | 0.2 |
| 44 | 5.71 | 21.6 | 0.206 | 0.2365 | 0.3 |
| 45 | 5.80 | 21.6 | 0.157 | 0.2335 | 0.1 |
| 46 | 5.87 | 21.5 | 0.163 | 0.2132 | 0.2 |
| 47 | 5.95 | 21.5 | 0.211 | 0.2239 | 0.3 |
| 48 | 6.03 | 21.5 | 0.113 | 0.2283 | 0.1 |
| 49 | 6.13 | 21.4 | 0.203 | 0.2343 | 0.2 |
| 50 | 6.21 | 21.4 | 0.163 | 0.2333 | 0.1 |
| 51 | 6.37 | 21.3 | 0.173 | 0.3062 | 0.1 |
| 52 | 6.61 | 21.1 | 0.201 | 0.3107 | 0.2 |
| 53 | 6.78 | 21.0 | 0.095 | 0.4124 | 0.0 |
| 54 | 7.31 | 20.7 | 0.147 | 0.3820 | 0.1 |
| 55 | 7.59 | 20.5 | 0.122 | 0.2945 | 0.1 |
| 56 | 7.85 | 20.4 | 0.127 | 0.2078 | 0.1 |
| 57 | 7.91 | 20.3 | 0.120 | 0.1623 | 0.1 |
| 58 | 7.96 | 20.3 | 0.113 | 0.1764 | 0.1 |
| 59 | 8.01 | 20.2 | 0.146 | 0.1747 | 0.2 |
| 60 | 8.07 | 20.2 | 0.144 | 0.1970 | 0.1 |
| 61 | 8.15 | 20.1 | 0.188 | 0.2498 | 0.2 |
| 62 | 8.27 | 20.1 | 0.205 | 0.1445 | 0.4 |
| 63 | 8.35 | 20.0 | 0.140 | 0.1416 | 0.2 |
| 64 | 8.39 | 20.0 | 0.125 | 0.1382 | 0.1 |
| 65 | 8.48 | 19.9 | 0.178 | 0.1637 | 0.3 |
| 66 | 8.55 | 19.9 | 0.207 | 0.1539 | 0.4 |
| 67 | 8.63 | 19.8 | 0.184 | 0.1557 | 0.3 |
| 68 | 8.70 | 19.8 | 0.194 | 0.1676 | 0.3 |
| 69 | 8.79 | 19.7 | 0.215 | 0.1760 | 0.3 |
| 70 | 8.87 | 19.6 | 0.231 | 0.2159 | 0.3 |
| 71 | 8.97 | 19.6 | 0.239 | 0.1780 | 0.4 |
| 72 | 9.08 | 19.5 | 0.309 | 0.2005 | 0.6 |
| 73 | 9.19 | 19.4 | 0.264 | 0.1959 | 0.5 |
| 74 | 9.31 | 19.3 | 0.246 | 0.2792 | 0.4 |
| 75 | 9.46 | 19.2 | 0.192 | 0.2346 | 0.2 |
| 76 | 9.57 | 19.1 | 0.313 | 0.2666 | 0.4 |
| 77 | 9.72 | 19.0 | 0.116 | 0.2433 | 0.1 |
| 78 | 9.84 | 18.9 | 0.181 | 0.2871 | 0.2 |
| 79 | 10.00 | 18.8 | 0.181 | 0.2481 | 0.2 |
| 80 | 10.17 | 18.7 | 0.194 | 0.2497 | 0.2 |
| 81 | 10.28 | 18.6 | 0.272 | 0.2811 | 0.4 |
| 82 | 10.52 | 18.4 | 0.544 | 0.3153 | 1.4 |
| 83 | 10.84 | 18.1 | 0.144 | 0.3919 | 0.1 |
| 84 | 11.03 | 18.0 | 0.347 | 0.3977 | 0.4 |
| 85 | 11.29 | 17.8 | 0.434 | 0.4070 | 0.7 |
| 86 | 11.48 | 17.6 | 0.212 | 0.5993 | 0.1 |
| 87 | 11.67 | 17.5 | 0.385 | 0.5607 | 0.3 |
| 88 | 11.87 | 17.3 | 0.361 | 0.6039 | 0.3 |
| 89 | 12.48 | 16.8 | 0.681 | 0.6178 | 0.8 |
| 90 | 12.86 | 16.5 | 0.585 | 0.5954 | 0.7 |
| 91 | 13.21 | 16.2 | 0.148 | 0.6783 | 0.0 |
| 92 | 13.69 | 15.8 | 0.177 | 0.6733 | 0.1 |
| 93 | 13.95 | 15.5 | 0.101 | 0.7391 | 0.0 |
| 94 | 14.54 | 15.0 | 0.116 | 0.5784 | 0.0 |
| 95 | 15.36 | 14.3 | 0.394 | 0.3248 | 0.4 |
| 96 | 15.77 | 14.0 | 0.374 | 0.3856 | 0.3 |
| 97 | 15.90 | 13.9 | 0.330 | 0.4512 | 0.2 |
| 98 | 16.15 | 13.7 | 0.506 | 0.3595 | 0.7 |
| 99 | 16.41 | 13.4 | 0.277 | 0.8028 | 0.1 |
| 100 | 16.69 | 13.2 | 0.658 | 0.5218 | 0.9 |
| 101 | 16.97 | 13.0 | 0.727 | 0.3710 | 1.3 |
| 102 | 17.41 | 12.6 | 0.271 | 0.9037 | 0.1 |
| 103 | 17.61 | 12.4 | 0.381 | 0.5123 | 0.3 |
| 104 | 17.85 | 12.2 | 0.298 | 0.3313 | 0.2 |
| 105 | 18.14 | 12.0 | 0.552 | 0.2604 | 1.0 |
| 106 | 18.33 | 11.8 | 0.361 | 0.3576 | 0.4 |
| 107 | 18.70 | 11.5 | 0.623 | 0.3040 | 1.1 |
| 108 | 18.91 | 11.4 | 0.627 | 0.2837 | 1.2 |
| 109 | 19.17 | 11.2 | 0.637 | 0.2115 | 1.4 |
| 110 | 19.41 | 11.0 | 0.581 | 0.1895 | 1.3 |
| 111 | 19.73 | 10.7 | 0.663 | 0.2382 | 1.4 |
| 112 | 19.93 | 10.6 | 0.733 | 0.2682 | 1.7 |
| 113 | 20.65 | 10.0 | 0.039 | 0.0619 | 0.0 |
| 114 | 21.62 | 9.3 | 0.171 | 0.0636 | 0.3 |
| 115 | 21.75 | 9.2 | 0.151 | 0.0687 | 0.3 |
| 116 | 21.97 | 9.0 | 0.138 | 0.0755 | 0.1 |
| 117 | 22.12 | 8.9 | 0.239 | 0.0813 | 0.5 |
| 118 | 22.30 | 8.8 | 0.342 | 0.2072 | 0.6 |
| 119 | 22.57 | 8.6 | 0.238 | 0.1878 | 0.2 |
| 120 | 22.82 | 8.5 | 0.230 | 0.1289 | 0.4 |

The heat capacity comes to 2.26 MJ/(m³ K), and the last column to 0.286 W/(m K). The mean mode moves at 0.31 km/s and has a width of 0.24 THz, against a mean spacing between branches of 22.89/120 = 0.19 THz. Weighted by the particle conductivity, the median speed is 1.59 km/s, the median lifetime 3.9 ps and the median mean free path 7.1 nm.

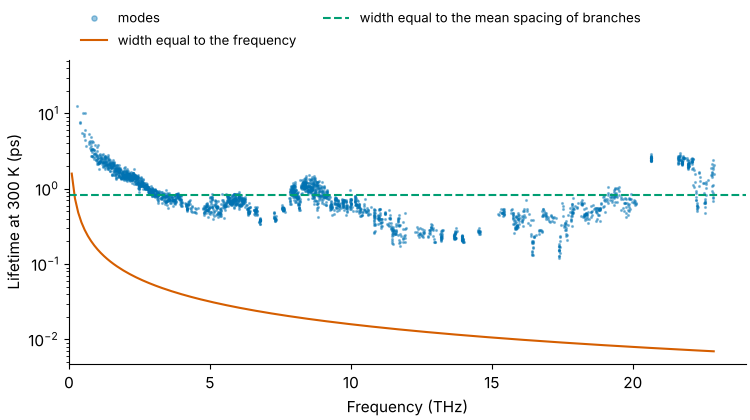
The lifetimes at 300 K of 2,500 modes of F1, picked at random from the mesh's distinct wave vectors. Modes below the dashed line overlap their neighbours, as do some above it where branches crowd. Below the solid line a mode would hardly oscillate, and none of those drawn lies there.

#### The conductivity

Conductivities are in W/(m K). x, y and z are the Cartesian axes in which the conventional cell's unit vectors are a = (1.000, 0.000, 0.000), b = (0.436, 0.900, 0.000), c = (0.335, 0.024, 0.942).

| T (K) | xx | yy | zz | yz | xz | xy | Mean as particles | Mean between branches | Mean in total | Width ÷ frequency, capped at 100%, mean by heat capacity |
| --- | --- | --- | --- | --- | --- | --- | --- | --- | --- | --- |
| 50 | 1.694 | 2.363 | 1.746 | 0.323 | 0.102 | 0.170 | 1.895 | 0.040 | 1.934 | 0.7% |
| 100 | 0.848 | 1.120 | 0.886 | 0.126 | 0.041 | 0.081 | 0.835 | 0.116 | 0.951 | 1.5% |
| 150 | 0.661 | 0.837 | 0.701 | 0.073 | 0.026 | 0.063 | 0.549 | 0.184 | 0.733 | 2.2% |
| 200 | 0.598 | 0.728 | 0.638 | 0.048 | 0.019 | 0.056 | 0.416 | 0.238 | 0.655 | 2.8% |
| 300 | 0.562 | 0.649 | 0.602 | 0.022 | 0.012 | 0.049 | 0.286 | 0.318 | 0.604 | 4.1% |
| 400 | 0.555 | 0.624 | 0.596 | 0.009 | 0.008 | 0.045 | 0.220 | 0.372 | 0.592 | 5.3% |
| 500 | 0.557 | 0.615 | 0.599 | 0.000 | 0.005 | 0.042 | 0.178 | 0.412 | 0.590 | 6.5% |
| 600 | 0.561 | 0.614 | 0.604 | −0.006 | 0.004 | 0.039 | 0.150 | 0.443 | 0.593 | 7.8% |
| 750 | 0.571 | 0.619 | 0.615 | −0.012 | 0.001 | 0.036 | 0.121 | 0.481 | 0.602 | 9.6% |
| 900 | 0.583 | 0.629 | 0.627 | −0.016 | 0.000 | 0.034 | 0.101 | 0.512 | 0.613 | 11.5% |

At 300 K the principal values are 0.540, 0.594 and 0.679, and the terms between branches give 53% of the mean. From 300 to 600 K the mean goes as T to the power −0.03, where particles with a classical heat capacity would give −1. The value at 50 K hangs on few modes, and is the least sure.

With the heat capacity C, the mean conductivity gives the diffusivity κ/C, which sets how fast a change of temperature spreads, and the effusivity √(κC), which sets how much heat a surface takes up.

| T (K) | κ (W/(m K)) | C (MJ/(m³ K)) | Diffusivity (mm²/s) | Effusivity (W √s/(m² K)) |
| --- | --- | --- | --- | --- |
| 100 | 0.951 | 1.17 | 0.816 | 1050 |
| 300 | 0.604 | 2.26 | 0.268 | 1170 |
| 600 | 0.593 | 2.62 | 0.227 | 1250 |

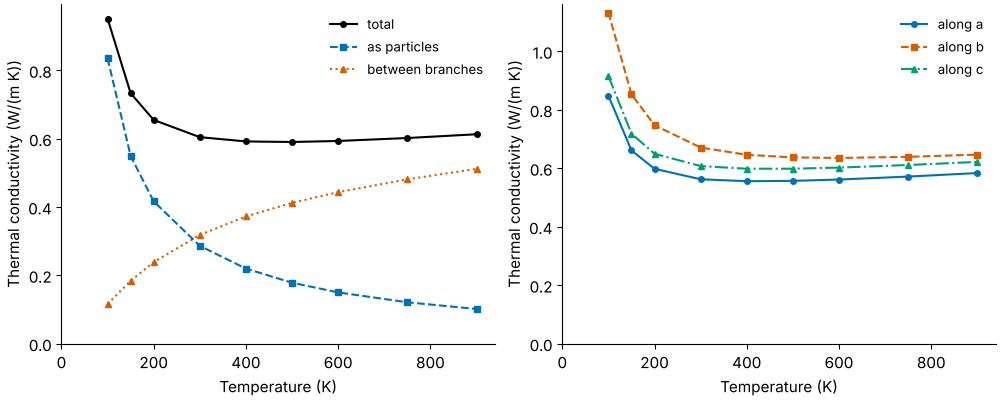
The lattice's thermal conductivity of F1, from the first run (on a mesh, with Lorentzian lines), as the mean over directions with its two parts (left), and in total along the conventional cell's axes (right).

#### Which phonons carry it

| Frequency (THz) | Particle conductivity at 300 K (mW/(m K)) |
| --- | --- |
| 0.00 to 1.14 | 199.1 |
| 1.14 to 2.29 | 37.7 |
| 2.29 to 3.43 | 11.0 |
| 3.43 to 4.58 | 5.6 |
| 4.58 to 5.72 | 2.6 |
| 5.72 to 6.86 | 1.5 |
| 6.86 to 8.01 | 0.5 |
| 8.01 to 9.15 | 4.1 |
| 9.15 to 10.30 | 2.4 |
| 10.30 to 11.44 | 2.6 |
| 11.44 to 12.58 | 1.4 |
| 12.58 to 13.73 | 0.9 |
| 13.73 to 14.87 | 0.0 |
| 14.87 to 16.02 | 1.0 |
| 16.02 to 17.16 | 2.7 |
| 17.16 to 18.30 | 2.0 |
| 18.30 to 19.45 | 4.8 |
| 19.45 to 20.59 | 3.5 |
| 20.59 to 21.74 | 0.4 |
| 21.74 to 22.88 | 2.2 |

| Mean free path up to (nm) | Share of the particle conductivity |
| --- | --- |
| 0.12 | 0.9% |
| 0.24 | 4.5% |
| 0.48 | 12.2% |
| 0.96 | 20.8% |
| 1.9 | 28.7% |
| 3.9 | 40.6% |
| 7.7 | 51.4% |
| 15 | 71.9% |
| 31 | 79.0% |

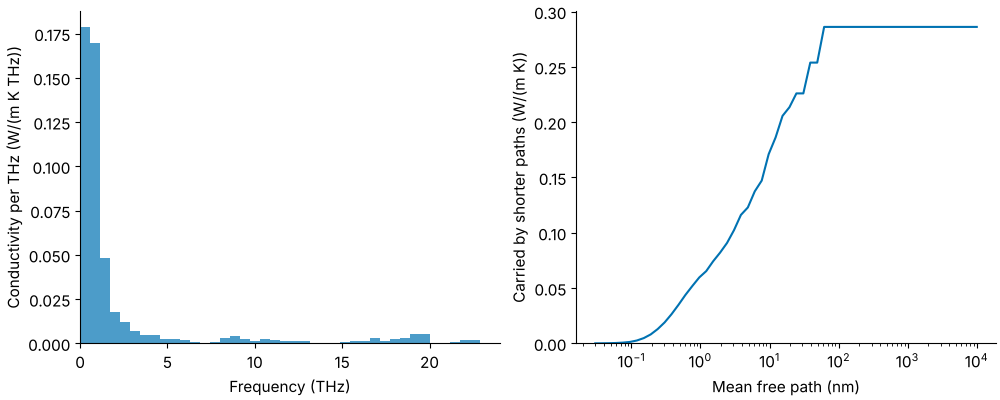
Which phonons of F1 carry the particle part of the conductivity at 300 K, by frequency (left) and accumulated over mean free path (right). Half of it comes from under 0.8 THz, and half from paths shorter than 7.1 nm.

Walls a distance L apart add a rate of about v/L to each mode. This is the mean conductivity with them, taking the terms between branches as unchanged, beside that of an isotopically pure crystal.

| T (K) | Large crystal | L = 10 nm | L = 30 nm | L = 100 nm | L = 1,000 nm | No isotopes |
| --- | --- | --- | --- | --- | --- | --- |
| 100 | 0.951 | 0.408 | 0.561 | 0.727 | 0.911 | 0.952 |
| 300 | 0.604 | 0.487 | 0.535 | 0.573 | 0.600 | 0.605 |
| 600 | 0.593 | 0.551 | 0.571 | 0.584 | 0.592 | 0.594 |

#### Convergence

At 300 K, as means over directions in W/(m K):

| Run | Wave vectors | Range of the constants (Å) | As particles | Between branches | Total |
| --- | --- | --- | --- | --- | --- |
| Main | 100 | 5.28 | 0.286 | 0.318 | 0.604 |
| Coarser mesh | 48 | 5.28 | 0.240 | 0.314 | 0.555 |
| Coarser mesh and shorter range | 48 | 4.33 | 0.267 | 0.307 | 0.574 |

The bar below also uses the test against r²SCAN+rVV10 that was made for the thermal expansion, in which the potential's harmonic forces were 0.96 times DFT's, and its anharmonic ones 0.93 times.

The runs' differences give an error bar on the mean at 300 K. Where the finer mesh gives more, what a mesh misses is taken to go as its spacing. The particle part goes as the harmonic constants to the power 3.5, over the square of the cubic ones, and the coherence roughly as the root of the harmonic ones. Scaling each set to match DFT's forces gives the last two rows.

| Source | Arithmetic | Change (W/(m K)) |
| --- | --- | --- |
| Mesh, carried on to an endless one | (0.604 − 0.555)/(∛(100/48) − 1) | 0.177 |
| Range of the constants | 0.574 − 0.555 | 0.019 |
| The potential against DFT, in the particle part | 0.286 × (0.93²/0.96^3.5 − 1) | −0.001 |
| The potential against DFT, in the coherence | 0.318 × (1/√0.96 − 1) | 0.007 |

The root of the sum of their squares is 0.178 W/(m K).

A finite mesh misses the longest sound waves, and relaxation times treat collisions that keep the crystal momentum as if they resisted the flow. Both tend to make the value too low, and leaving out four-phonon scattering and defects makes it too high.

### The polymorph's values

At 300 K the mean is 0.60 ± 0.18 W/(m K). That bar is the mean's alone, and covers the mesh and the range of the third-order constants, and the potential's difference from DFT. It doesn't cover the harmonic supercell's size, four-phonon scattering, the shift of frequencies with temperature or defects, which may matter more.

At 300 K F1 conducts 0.562, 0.671 and 0.607 W/(m K) along its conventional axes a, b and c. Half of its particle part comes from mean free paths under 7.1 nm, and grains of 30 nm would bring the mean down to 0.535 W/(m K).

The formula for the coherence counts beating within one layer, chain or molecular unit as flow, even where no force joins that unit to the next. So it can overstate the conductivity across weak bonds, and with it the mean, which the bar doesn't cover. With the force constants interpolated between the supercell's own wave vectors, F1 has imaginary modes down to 0.17i THz, which are left out of any sum that meets them. At q = (0, 1/8, −1/8) in the conventional cell's reciprocal axes, interpolation gives 0.17i THz, and a supercell that holds that wave vector gives 0.23 THz. So that mode is an artefact of the interpolation. In F1 48% of the rms force at 600 K isn't harmonic, so its values at that temperature and above are rough. No separate long-range electric term is added to the phonons, so the splitting of longitudinal from transverse optical modes is missing at Γ and rough near it. The values are for a perfect crystal, and assume that the phase survives at each temperature.

The terms between branches here have Lorentzian lines, which overstate the pairs of modes that lie far apart in frequency. A rough test took the modes as damped oscillators instead, with 16 wave vectors, a small supercell and the widths found before. At 300 K it lowers the mean conductivity of F1 by 6%, or 7% in the worst direction. So the values with Lorentzians are probably too high by about that much, which their bars don't cover.

Further known sources of error: the Lorentzian lines, which overstate the terms between branches; the mesh of k-points or wave vectors.

## Powder patterns and thermal motion of polymorph F1

DFT here is VASP in r²SCAN+rVV10.

The phonons here are calculated in the learned interatomic potential that was used for the structure search.

A powder pattern is how a laboratory would recognise the phase. The lines' places follow from the cell by Bragg's law, λ = 2d sin θ, and their strengths from the structure factor F = Σ f·exp(−2π² g·U·g)·exp(2πi g·r), summed over the atoms. Here g is the reciprocal vector of length 1/d, r an atom's place, U its tensor of mean square displacements, and f its scattering strength. For X-rays f starts at the atomic number and falls with sin θ/λ, and for neutrons it's a fixed length, which doesn't grow with the atomic number. Both come from standard tables for neutral, natural atoms. The wavelength is set to λ = 1.5406 Å (copper Kα₁) throughout.

Polymorph F1's values are those of ordering F1-1 (P1, 40 atoms) alone. It stands for 100% of the weight at 300 K, which is its own and that of any other orderings that weren't calculated and are assigned to it. It is periodic, so disorder among the sites isn't included.

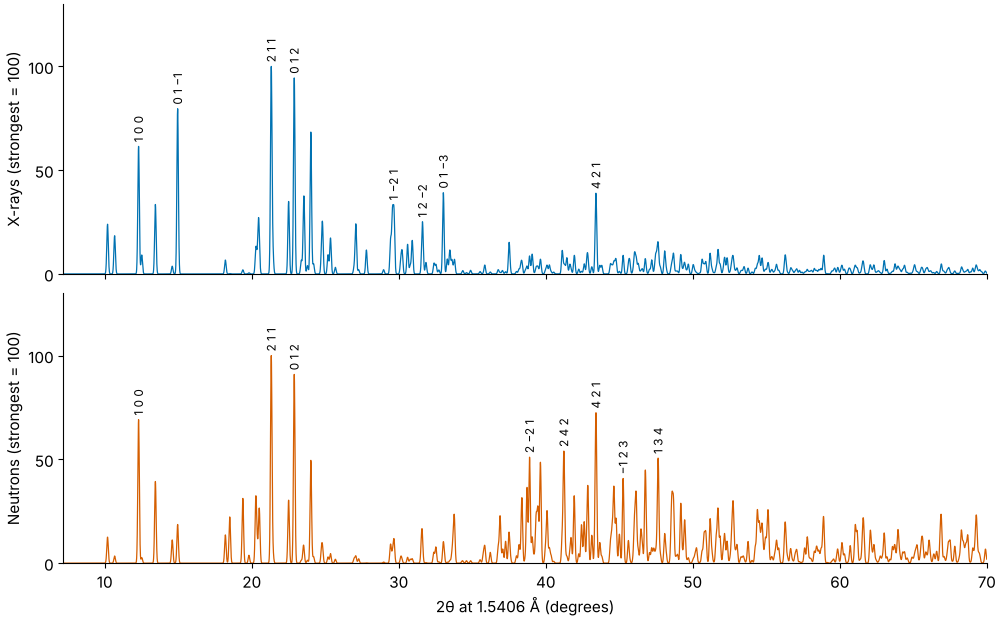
The calculated powder pattern of F1, for X-rays (top) and neutrons (bottom). Lines are given a full width of 0.12°, and some strong peaks are labelled, in the conventional cell of F1, by the reflection that adds the most at their top.

### Polymorph F1

DFT's static cell, in P1, has a = 8.358, b = 9.135 and c = 9.168 Å, with α = 80.2°, β = 70.2° and γ = 64.1°. The thermal strain comes from the learned potential's phonons in twelve strained cells. To first order it is the elastic compliance times Σ E·γ/V, where E is a mode's energy with its zero-point part, γ its Grüneisen tensor and V the volume. At 300 K that gives 0.38%, 1.07% and 0.56% along a, b and c. The cell then has a = 8.391, b = 9.233 and c = 9.220 Å, with α = 80.2°, β = 70.2° and γ = 63.8°, which is 1.8% larger in volume. The fractional coordinates are left as DFT's.

#### Thermal motion

An atom of mass m has U = Σ E·e·e*/(m·ω²), averaged over the mesh's wave vectors and summed over the branches, where E is a mode's energy with its zero-point part and e the atom's part of its eigenvector. These come from the learned potential's harmonic phonons, on a mesh of 8×8×6. A finite mesh misses a little of the longest waves' motion. At 300 K the distinct sites have the following, in Å², with B = 8π²U for the mean.

| Element and Wyckoff letter | x | y | z | Least U | Middle | Greatest | Mean U | B |
| --- | --- | --- | --- | --- | --- | --- | --- | --- |
| F a | 0.8272 | 0.2467 | 0.9546 | 0.0148 | 0.0278 | 0.0683 | 0.0370 | 2.92 |
| F a | 0.9765 | 0.9298 | 0.1095 | 0.0125 | 0.0282 | 0.0373 | 0.0260 | 2.05 |
| F a | 0.3081 | 0.1776 | 0.7973 | 0.0170 | 0.0331 | 0.0470 | 0.0324 | 2.55 |
| F a | 0.3373 | 0.8086 | 0.9638 | 0.0125 | 0.0250 | 0.0352 | 0.0242 | 1.91 |
| F a | 0.0491 | 0.7213 | 0.3892 | 0.0147 | 0.0268 | 0.0337 | 0.0251 | 1.98 |
| F a | 0.1960 | 0.9474 | 0.3343 | 0.0136 | 0.0299 | 0.0486 | 0.0307 | 2.42 |
| F a | 0.2919 | 0.4936 | 0.5272 | 0.0144 | 0.0306 | 0.0462 | 0.0304 | 2.40 |
| F a | 0.6840 | 0.4702 | 0.2913 | 0.0150 | 0.0164 | 0.0448 | 0.0254 | 2.01 |
| F a | 0.6462 | 0.5484 | 0.7540 | 0.0111 | 0.0219 | 0.0267 | 0.0199 | 1.57 |
| F a | 0.8281 | 0.5692 | 0.4638 | 0.0136 | 0.0197 | 0.0277 | 0.0203 | 1.60 |
| F a | 0.9319 | 0.6547 | 0.6792 | 0.0124 | 0.0196 | 0.0305 | 0.0208 | 1.64 |
| F a | 0.5664 | 0.2724 | 0.7640 | 0.0130 | 0.0181 | 0.0416 | 0.0243 | 1.92 |
| F a | 0.9688 | 0.2154 | 0.1783 | 0.0141 | 0.0177 | 0.0281 | 0.0200 | 1.58 |
| F a | 0.8817 | 0.4869 | 0.0087 | 0.0144 | 0.0191 | 0.0495 | 0.0277 | 2.18 |
| F a | 0.4149 | 0.1100 | 0.1975 | 0.0135 | 0.0283 | 0.0521 | 0.0313 | 2.47 |
| F a | 0.9075 | 0.7730 | 0.9344 | 0.0125 | 0.0288 | 0.0479 | 0.0297 | 2.35 |
| F a | 0.2838 | 0.6335 | 0.7760 | 0.0129 | 0.0286 | 0.0530 | 0.0315 | 2.49 |
| F a | 0.5587 | 0.5134 | 0.0703 | 0.0137 | 0.0184 | 0.0255 | 0.0192 | 1.52 |
| F a | 0.8026 | 0.9927 | 0.6444 | 0.0130 | 0.0198 | 0.0242 | 0.0190 | 1.50 |
| F a | 0.6685 | 0.9073 | 0.3488 | 0.0136 | 0.0214 | 0.0357 | 0.0236 | 1.86 |
| F a | 0.5523 | 0.7891 | 0.1762 | 0.0127 | 0.0215 | 0.0373 | 0.0238 | 1.88 |
| F a | 0.5806 | 0.9954 | 0.9156 | 0.0128 | 0.0174 | 0.0406 | 0.0236 | 1.86 |
| F a | 0.3004 | 0.0720 | 0.5130 | 0.0122 | 0.0359 | 0.0372 | 0.0284 | 2.24 |
| F a | 0.8478 | 0.2491 | 0.4851 | 0.0112 | 0.0183 | 0.0204 | 0.0166 | 1.31 |
| F a | 0.1645 | 0.6099 | 0.0809 | 0.0184 | 0.0439 | 0.0487 | 0.0370 | 2.92 |
| F a | 0.5568 | 0.1692 | 0.5325 | 0.0130 | 0.0159 | 0.0294 | 0.0194 | 1.53 |
| F a | 0.1935 | 0.3971 | 0.3217 | 0.0125 | 0.0349 | 0.0540 | 0.0338 | 2.67 |
| F a | 0.5597 | 0.8910 | 0.6940 | 0.0153 | 0.0189 | 0.0279 | 0.0207 | 1.64 |
| F a | 0.4445 | 0.7525 | 0.4782 | 0.0143 | 0.0230 | 0.0325 | 0.0233 | 1.84 |
| F a | 0.0366 | 0.3512 | 0.6332 | 0.0136 | 0.0319 | 0.0411 | 0.0289 | 2.28 |
| F a | 0.1019 | 0.9531 | 0.7932 | 0.0179 | 0.0416 | 0.0465 | 0.0353 | 2.79 |
| F a | 0.6547 | 0.2258 | 0.2430 | 0.0135 | 0.0177 | 0.0363 | 0.0225 | 1.78 |
| Ge a | 0.7654 | 0.3557 | 0.1153 | 0.0100 | 0.0140 | 0.0238 | 0.0160 | 1.26 |
| Ge a | 0.5470 | 0.0870 | 0.7337 | 0.0096 | 0.0138 | 0.0236 | 0.0157 | 1.24 |
| Sb a | 0.4278 | 0.9404 | 0.3421 | 0.0104 | 0.0126 | 0.0152 | 0.0127 | 1.00 |
| Sb a | 0.1274 | 0.7847 | 0.9401 | 0.0109 | 0.0116 | 0.0180 | 0.0135 | 1.07 |
| Sb a | 0.0644 | 0.5203 | 0.4979 | 0.0102 | 0.0133 | 0.0160 | 0.0132 | 1.04 |
| Bi a | 0.5906 | 0.4674 | 0.5722 | 0.0104 | 0.0128 | 0.0152 | 0.0128 | 1.01 |
| Bi a | 0.8657 | 0.0459 | 0.3699 | 0.0094 | 0.0130 | 0.0139 | 0.0121 | 0.95 |
| Bi a | 0.6636 | 0.7058 | 0.9042 | 0.0104 | 0.0113 | 0.0126 | 0.0114 | 0.90 |

| T (K) | Mean U of F | Mean U of Ge | Mean U of Sb | Mean U of Bi |
| --- | --- | --- | --- | --- |
| 0 | 0.0049 | 0.0018 | 0.0014 | 0.0012 |
| 100 | 0.0101 | 0.0056 | 0.0046 | 0.0042 |
| 200 | 0.0178 | 0.0107 | 0.0088 | 0.0081 |
| 300 | 0.0260 | 0.0158 | 0.0131 | 0.0121 |
| 400 | 0.0343 | 0.0210 | 0.0175 | 0.0161 |
| 600 | 0.0510 | 0.0314 | 0.0261 | 0.0241 |
| 900 | 0.0762 | 0.0470 | 0.0391 | 0.0362 |

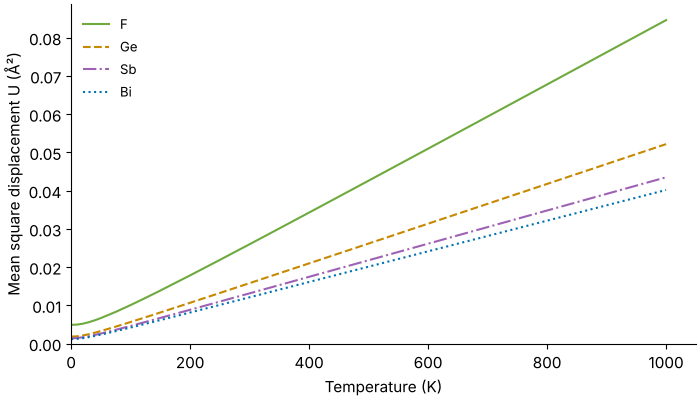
The harmonic mean square displacement along one direction in F1, averaged over directions and over each element's atoms. What remains at 0 K is zero-point motion.

#### The strongest X-ray line, worked through

For 2 1 1, d = 4.1631 Å, so 2θ = 21.33° and sin θ/λ = 0.1201 per Å. Each element's sum is over its atoms in the calculated cell of 40, and holds their phases and thermal factors.

| Element | f (electrons) | Sum, real part | Imaginary part |
| --- | --- | --- | --- |
| F | 8.03 | 3.772 | 1.976 |
| Ge | 28.73 | 1.811 | −0.486 |
| Sb | 45.98 | 2.210 | 1.412 |
| Bi | 76.87 | 1.684 | 1.378 |

Adding f times each sum gives |F| = 357.8 electrons. The line's strength is |F|² times the number of equivalent reflections, 2, times the Lorentz and polarisation factor (1 + cos²2θ)/(sin²θ·cos θ) = 55.5. Neutrons have the same form without the factor 1 + cos²2θ.

#### Lines

From 2θ = 3.1° to 70°, 432 distinct reflections reach 1% of the strongest for X-rays or for neutrons. These are the 150 strongest. Reflections that overlap are listed apart.

| h k l | d (Å) | 2θ (°) | Equivalents | X-ray F (electrons) | X-ray strength (strongest = 100) | Neutron F (fm) | Neutron strength (strongest = 100) |
| --- | --- | --- | --- | --- | --- | --- | --- |
| 0 0 1 | 8.6739 | 10.19 | 2 | 82.8 | 24.2 | 11.7 | 12.6 |
| 0 1 0 | 8.2836 | 10.67 | 2 | 76.1 | 18.6 | 6.4 | 3.5 |
| 1 0 0 | 7.1893 | 12.30 | 2 | 160.5 | 62.0 | 33.2 | 69.5 |
| 1 1 0 | 7.0657 | 12.52 | 2 | 63.0 | 9.2 | 6.6 | 2.7 |
| 1 1 1 | 6.5810 | 13.44 | 2 | 106.2 | 22.7 | 25.4 | 34.3 |
| 1 0 1 | 6.5799 | 13.45 | 2 | 74.2 | 11.1 | 9.9 | 5.2 |
| 0 1 1 | 6.0662 | 14.59 | 2 | 47.0 | 3.8 | 15.8 | 11.2 |
| 0 1 −1 | 5.9178 | 14.96 | 2 | 222.8 | 80.3 | 20.9 | 18.7 |
| 1 0 −1 | 4.8690 | 18.21 | 2 | 79.0 | 6.8 | 21.6 | 13.7 |
| 1 1 −1 | 4.7917 | 18.50 | 2 | 13.4 | 0.2 | 28.1 | 22.4 |
| 1 −1 0 | 4.5733 | 19.39 | 2 | 45.9 | 2.0 | 34.9 | 31.3 |
| 1 2 1 | 4.3757 | 20.28 | 2 | 70.7 | 4.3 | 34.8 | 28.7 |
| 1 −1 1 | 4.3747 | 20.28 | 2 | 95.9 | 8.0 | 10.7 | 2.7 |
| 1 1 2 | 4.3547 | 20.38 | 2 | 80.3 | 5.5 | 17.9 | 7.5 |
| 0 0 2 | 4.3370 | 20.46 | 2 | 161.8 | 22.3 | 9.5 | 2.1 |
| 1 0 2 | 4.3262 | 20.51 | 2 | 85.0 | 6.1 | 33.0 | 25.1 |
| 2 1 1 | 4.1631 | 21.33 | 2 | 357.8 | 100.0 | 68.3 | 100.0 |
| 0 2 0 | 4.1418 | 21.44 | 2 | 113.9 | 10.0 | 15.5 | 5.1 |
| 2 1 0 | 3.9472 | 22.51 | 2 | 224.7 | 35.3 | 39.7 | 30.5 |
| 0 1 2 | 3.8820 | 22.89 | 2 | 376.0 | 95.3 | 69.9 | 91.3 |
| 0 1 −2 | 3.8037 | 23.37 | 2 | 100.0 | 6.5 | 8.5 | 1.3 |
| −1 1 1 | 3.7809 | 23.51 | 2 | 116.4 | 8.6 | 18.9 | 6.4 |
| 0 2 1 | 3.7741 | 23.55 | 2 | 222.6 | 31.5 | 13.1 | 3.0 |
| 0 2 −1 | 3.7020 | 24.02 | 2 | 321.8 | 63.1 | 53.4 | 48.5 |
| 2 0 0 | 3.5947 | 24.75 | 2 | 122.6 | 8.6 | 19.5 | 6.1 |
| 2 1 2 | 3.5852 | 24.81 | 2 | 194.0 | 21.4 | 19.7 | 6.2 |
| 2 2 0 | 3.5329 | 25.19 | 2 | 129.7 | 9.3 | 13.9 | 3.0 |
| 1 2 2 | 3.5097 | 25.36 | 2 | 179.2 | 17.5 | 17.3 | 4.6 |
| 2 2 2 | 3.2905 | 27.08 | 2 | 177.9 | 15.0 | 14.2 | 2.7 |
| 2 0 2 | 3.2900 | 27.08 | 2 | 139.4 | 9.2 | 7.0 | 0.7 |
| 2 1 −1 | 3.2067 | 27.80 | 2 | 161.2 | 11.6 | 3.3 | 0.1 |
| 1 3 0 | 3.0312 | 29.44 | 2 | 149.9 | 8.9 | 26.8 | 8.3 |
| 2 0 −1 | 3.0183 | 29.57 | 2 | 266.6 | 27.9 | 20.9 | 5.0 |
| 1 3 1 | 3.0081 | 29.67 | 2 | 180.3 | 12.7 | 20.0 | 4.6 |
| 1 −2 1 | 3.0076 | 29.68 | 2 | 192.7 | 14.5 | 22.0 | 5.5 |
| 2 −1 1 | 2.9534 | 30.24 | 2 | 154.8 | 9.0 | 7.4 | 0.6 |
| 2 3 1 | 2.9192 | 30.60 | 2 | 198.6 | 14.4 | 16.3 | 2.8 |
| 2 −1 0 | 2.8898 | 30.92 | 2 | 202.0 | 14.6 | 10.7 | 1.2 |
| 2 1 3 | 2.8343 | 31.54 | 2 | 48.0 | 0.8 | 25.3 | 6.5 |
| 1 2 −2 | 2.8299 | 31.59 | 2 | 199.9 | 13.6 | 34.1 | 11.8 |
| 2 3 0 | 2.8261 | 31.63 | 2 | 202.6 | 13.9 | 8.1 | 0.7 |
| 0 1 3 | 2.7511 | 32.52 | 2 | 98.8 | 3.1 | 26.3 | 6.6 |
| 2 −1 2 | 2.7104 | 33.02 | 2 | 188.0 | 10.9 | 19.9 | 3.7 |
| 0 1 −3 | 2.7090 | 33.04 | 2 | 281.9 | 24.6 | 21.8 | 4.4 |
| 2 2 3 | 2.6885 | 33.30 | 2 | 151.8 | 7.0 | 6.1 | 0.3 |
| 2 0 3 | 2.6749 | 33.47 | 2 | 195.2 | 11.4 | 11.8 | 1.3 |
| 3 1 2 | 2.6578 | 33.70 | 2 | 72.5 | 1.6 | 30.7 | 8.5 |
| 3 2 2 | 2.6516 | 33.78 | 2 | 59.8 | 1.1 | 41.6 | 15.5 |
| 2 3 −1 | 2.5027 | 35.85 | 2 | 128.8 | 4.3 | 31.4 | 7.9 |
| 1 0 −3 | 2.4427 | 36.76 | 2 | 92.1 | 2.1 | 31.2 | 7.5 |
| 2 0 −2 | 2.4345 | 36.89 | 2 | 52.8 | 0.7 | 54.6 | 22.6 |
| 3 3 2 | 2.4109 | 37.27 | 2 | 67.6 | 1.1 | 37.6 | 10.6 |
| 3 0 0 | 2.3964 | 37.50 | 2 | 55.7 | 0.7 | 41.2 | 12.5 |
| 2 2 −2 | 2.3958 | 37.51 | 2 | 244.7 | 14.0 | 10.3 | 0.8 |
| 3 3 0 | 2.3552 | 38.18 | 2 | 70.4 | 1.1 | 30.4 | 6.6 |
| 0 2 −3 | 2.3437 | 38.38 | 2 | 151.7 | 5.1 | 65.7 | 30.5 |
| 1 3 −2 | 2.3235 | 38.72 | 2 | 130.0 | 3.7 | 72.3 | 36.4 |
| 2 −2 1 | 2.3135 | 38.90 | 2 | 200.8 | 8.7 | 86.1 | 51.2 |
| 0 3 −2 | 2.3035 | 39.07 | 2 | 211.7 | 9.6 | 42.7 | 12.4 |
| 2 4 1 | 2.2888 | 39.33 | 2 | 104.2 | 2.3 | 49.8 | 16.8 |
| 1 1 4 | 2.2836 | 39.43 | 2 | 90.0 | 1.7 | 34.5 | 8.0 |
| 1 −3 0 | 2.2811 | 39.47 | 2 | 81.5 | 1.4 | 42.7 | 12.3 |
| 3 2 −1 | 2.2800 | 39.49 | 2 | 62.9 | 0.8 | 36.0 | 8.7 |
| 1 3 3 | 2.2726 | 39.63 | 2 | 155.6 | 5.0 | 65.0 | 28.2 |
| 1 0 4 | 2.2713 | 39.65 | 2 | 45.8 | 0.4 | 56.9 | 21.6 |
| 1 4 0 | 2.2533 | 39.98 | 2 | 91.1 | 1.7 | 32.2 | 6.8 |
| 1 4 1 | 2.2476 | 40.08 | 2 | 122.0 | 3.0 | 33.2 | 7.2 |
| 1 −3 1 | 2.2473 | 40.09 | 2 | 66.5 | 0.9 | 50.6 | 16.7 |
| 2 4 0 | 2.2392 | 40.24 | 2 | 146.4 | 4.3 | 33.0 | 7.1 |
| 3 0 3 | 2.1933 | 41.12 | 2 | 176.2 | 5.9 | 33.6 | 7.1 |
| 2 4 2 | 2.1878 | 41.23 | 2 | 97.0 | 1.8 | 87.4 | 47.5 |
| 2 2 4 | 2.1774 | 41.44 | 2 | 203.4 | 7.8 | 22.9 | 3.2 |
| 2 0 4 | 2.1631 | 41.72 | 2 | 95.2 | 1.7 | 42.7 | 11.1 |
| 3 −1 1 | 2.1530 | 41.93 | 2 | 159.6 | 4.7 | 67.0 | 27.1 |
| 3 0 −1 | 2.1514 | 41.96 | 2 | 162.8 | 4.8 | 32.9 | 6.5 |
| 2 3 −2 | 2.1287 | 42.43 | 2 | 84.7 | 1.3 | 56.0 | 18.5 |
| 3 4 1 | 2.1199 | 42.61 | 2 | 27.4 | 0.1 | 40.6 | 9.6 |
| 1 4 −1 | 2.1197 | 42.62 | 2 | 159.6 | 4.5 | 37.2 | 8.1 |
| 0 1 4 | 2.1107 | 42.81 | 2 | 178.3 | 5.5 | 46.6 | 12.6 |
| 1 −1 4 | 2.1079 | 42.87 | 2 | 181.0 | 5.7 | 71.2 | 29.4 |
| 3 −1 2 | 2.0958 | 43.13 | 2 | 142.3 | 3.5 | 48.5 | 13.5 |
| 0 1 −4 | 2.0852 | 43.36 | 2 | 93.8 | 1.5 | 44.8 | 11.4 |
| 1 −3 2 | 2.0833 | 43.40 | 2 | 218.0 | 8.0 | 37.4 | 7.9 |
| 4 2 1 | 2.0830 | 43.41 | 2 | 339.0 | 19.4 | 77.7 | 34.2 |
| 4 2 2 | 2.0815 | 43.44 | 2 | 137.0 | 3.2 | 59.2 | 19.8 |
| 0 4 0 | 2.0709 | 43.67 | 2 | 156.3 | 4.1 | 42.0 | 9.9 |
| 3 4 0 | 2.0386 | 44.40 | 2 | 169.5 | 4.6 | 42.7 | 9.9 |
| 3 2 4 | 2.0340 | 44.51 | 2 | 146.7 | 3.4 | 50.5 | 13.8 |
| 4 1 1 | 2.0286 | 44.63 | 2 | 175.8 | 4.9 | 71.8 | 27.9 |
| 0 3 3 | 2.0221 | 44.78 | 2 | 184.9 | 5.4 | 61.5 | 20.3 |
| 4 3 2 | 2.0132 | 44.99 | 2 | 70.9 | 0.8 | 39.6 | 8.4 |
| 4 3 1 | 2.0118 | 45.03 | 2 | 58.5 | 0.5 | 34.9 | 6.5 |
| −1 2 3 | 2.0019 | 45.26 | 2 | 241.6 | 9.0 | 87.6 | 40.4 |
| 2 3 4 | 1.9871 | 45.62 | 2 | 123.0 | 2.3 | 44.2 | 10.2 |
| 4 2 3 | 1.9699 | 46.04 | 2 | 224.3 | 7.5 | 59.9 | 18.4 |
| 3 1 −2 | 1.9656 | 46.14 | 2 | 137.8 | 2.8 | 61.2 | 19.1 |
| 2 −1 4 | 1.9656 | 46.14 | 2 | 180.4 | 4.8 | 50.3 | 12.9 |
| −1 3 2 | 1.9601 | 46.28 | 2 | 179.8 | 4.7 | 36.0 | 6.6 |
| 3 2 −2 | 1.9527 | 46.47 | 2 | 91.1 | 1.2 | 54.7 | 15.1 |
| 1 3 −3 | 1.9489 | 46.56 | 2 | 128.1 | 2.4 | 39.2 | 7.7 |
| 0 2 4 | 1.9410 | 46.76 | 2 | 219.4 | 6.9 | 89.4 | 39.8 |
| 3 4 3 | 1.9386 | 46.82 | 2 | 67.5 | 0.6 | 38.5 | 7.4 |
| 4 3 3 | 1.9141 | 47.46 | 2 | 227.2 | 7.1 | 26.3 | 3.4 |
| 1 4 −2 | 1.9079 | 47.63 | 2 | 199.6 | 5.5 | 65.4 | 20.7 |
| 1 3 4 | 1.9068 | 47.66 | 2 | 253.2 | 8.8 | 80.6 | 31.4 |
| 1 4 3 | 1.8909 | 48.08 | 2 | 233.2 | 7.3 | 46.2 | 10.2 |
| 4 0 1 | 1.8742 | 48.54 | 2 | 137.7 | 2.5 | 46.5 | 10.1 |
| 3 4 −1 | 1.8722 | 48.59 | 2 | 96.4 | 1.2 | 58.3 | 15.9 |
| 1 −2 4 | 1.8717 | 48.60 | 2 | 129.1 | 2.2 | 41.3 | 8.0 |
| 4 0 2 | 1.8686 | 48.69 | 2 | 267.1 | 9.3 | 76.3 | 27.1 |
| 0 4 −2 | 1.8510 | 49.18 | 2 | 132.4 | 2.2 | 67.1 | 20.6 |
| 3 3 −2 | 1.8417 | 49.45 | 2 | 146.1 | 2.7 | 65.5 | 19.5 |
| 1 0 5 | 1.8139 | 50.26 | 2 | 64.8 | 0.5 | 39.1 | 6.8 |
| 4 0 0 | 1.7973 | 50.76 | 2 | 171.0 | 3.5 | 45.5 | 9.0 |
| 1 5 0 | 1.7839 | 51.16 | 2 | 191.1 | 4.3 | 42.3 | 7.7 |
| 3 5 2 | 1.7702 | 51.59 | 2 | 154.2 | 2.7 | 53.1 | 11.9 |
| 4 4 0 | 1.7664 | 51.71 | 2 | 231.3 | 6.1 | 71.0 | 21.3 |
| −2 3 1 | 1.7617 | 51.86 | 2 | 202.3 | 4.6 | 54.8 | 12.6 |
| 4 1 4 | 1.7519 | 52.17 | 2 | 250.5 | 7.0 | 43.4 | 7.8 |
| 3 4 4 | 1.7468 | 52.33 | 2 | 170.0 | 3.2 | 43.5 | 7.8 |
| 0 0 5 | 1.7348 | 52.72 | 2 | 224.5 | 5.5 | 64.6 | 17.0 |
| 3 1 5 | 1.7336 | 52.76 | 2 | 144.8 | 2.3 | 53.6 | 11.7 |
| 0 3 4 | 1.7263 | 53.00 | 2 | 144.3 | 2.2 | 41.9 | 7.1 |
| 0 4 3 | 1.7037 | 53.76 | 2 | 164.2 | 2.8 | 51.1 | 10.3 |
| 0 1 −5 | 1.6896 | 54.25 | 2 | 149.6 | 2.3 | 42.2 | 7.0 |
| 0 3 −4 | 1.6852 | 54.40 | 2 | 198.7 | 4.0 | 71.8 | 20.0 |
| 1 4 −3 | 1.6819 | 54.51 | 2 | 173.9 | 3.1 | 46.5 | 8.4 |
| 4 −1 1 | 1.6772 | 54.68 | 2 | 123.5 | 1.5 | 47.2 | 8.6 |
| 2 1 −4 | 1.6761 | 54.72 | 2 | 246.0 | 6.1 | 43.1 | 7.1 |
| 3 2 −3 | 1.6696 | 54.95 | 2 | 115.0 | 1.3 | 48.6 | 9.0 |
| 4 0 −1 | 1.6643 | 55.14 | 2 | 121.0 | 1.4 | 62.4 | 14.8 |
| −1 4 2 | 1.6334 | 56.28 | 2 | 184.8 | 3.2 | 51.2 | 9.7 |
| 1 5 −2 | 1.5944 | 57.78 | 2 | 155.3 | 2.1 | 51.5 | 9.3 |
| 4 3 5 | 1.5711 | 58.72 | 2 | 173.6 | 2.6 | 43.4 | 6.5 |
| 1 −4 3 | 1.5668 | 58.90 | 2 | 206.5 | 3.6 | 64.0 | 14.0 |
| −1 3 4 | 1.5167 | 61.05 | 2 | 127.0 | 1.3 | 44.8 | 6.5 |
| 0 4 4 | 1.5166 | 61.05 | 2 | 80.0 | 0.5 | 50.3 | 8.2 |
| 3 6 2 | 1.5138 | 61.17 | 2 | 132.5 | 1.4 | 54.6 | 9.7 |
| 5 0 2 | 1.5051 | 61.57 | 2 | 189.2 | 2.7 | 58.3 | 10.9 |
| −1 4 3 | 1.4940 | 62.08 | 2 | 74.0 | 0.4 | 46.6 | 6.9 |
| 1 4 5 | 1.4622 | 63.58 | 2 | 128.7 | 1.2 | 50.4 | 7.8 |
| 1 5 −3 | 1.4543 | 63.97 | 2 | 155.6 | 1.7 | 50.0 | 7.6 |
| 4 3 6 | 1.3988 | 66.83 | 2 | 67.1 | 0.3 | 62.4 | 11.1 |
| 6 3 2 | 1.3973 | 66.91 | 2 | 268.6 | 4.6 | 78.8 | 17.7 |
| 4 5 5 | 1.3864 | 67.51 | 2 | 89.4 | 0.5 | 58.9 | 9.7 |
| 4 −1 5 | 1.3807 | 67.82 | 2 | 136.5 | 1.2 | 49.9 | 7.0 |
| 3 4 6 | 1.3726 | 68.28 | 2 | 208.5 | 2.7 | 62.3 | 10.7 |
| 4 5 −2 | 1.3704 | 68.40 | 2 | 102.6 | 0.6 | 55.1 | 8.4 |
| −3 3 2 | 1.3652 | 68.70 | 2 | 99.3 | 0.6 | 49.6 | 6.8 |
| 5 0 −1 | 1.3550 | 69.29 | 2 | 80.5 | 0.4 | 58.7 | 9.4 |

### Limits

As a test, six supercells were drawn from the harmonic phonons' own distribution of displacements, with zero-point motion. This is the rms force that the harmonic constants miss in them, as a share of the whole, at the first of 100, 300 and 600 K where it passes 40%. The test's supercell is smaller than the phonons', and has harmonic constants of its own. A large share need not shift an element's mean frequency much.

| T (K) | All atoms of F1 | F | Ge | Sb | Bi |
| --- | --- | --- | --- | --- | --- |
| 600 | 48% | 52% | 42% | 40% | 47% |

Texture, absorption, anomalous scattering and diffuse scattering are left out. Each ordering is periodic, so lines that come only from its order would be weaker, broader or absent in a disordered sample. With the force constants interpolated between the supercell's own wave vectors, F1 has imaginary modes down to 0.17i THz, which are left out of any sum that meets them. At q = (0, 1/8, −1/8) in the conventional cell's reciprocal axes, interpolation gives 0.17i THz, and a supercell that holds that wave vector gives 0.23 THz. So that mode is an artefact of the interpolation. In F1 48% of the rms force at 600 K isn't harmonic, so its values at that temperature and above are rough. No separate long-range electric term is added to the phonons, so the splitting of longitudinal from transverse optical modes is missing at Γ and rough near it.

## Local structure and the atoms' vibrations of polymorph F1

The phonons here are calculated in the learned interatomic potential that was used for the structure search.

Total scattering and X-ray absorption fine structure see distances between atoms, blurred by vibration. Neighbours tend to move together, so the blur is less than their separate motions would give. For two atoms joined by the unit vector d, the mean square relative displacement is σ² = d·U₁·d + d·U₂·d − 2⟨(d·u₁)(d·u₂)⟩, where U is an atom's own mean square displacement and the last term is summed over all the phonons with their phases.

Polymorph F1's values are those of ordering F1-1 (P1, 40 atoms) alone. It stands for 100% of the weight at 300 K, which is its own and that of any other orderings that weren't calculated and are assigned to it. It is periodic, so disorder among the sites isn't included.

### Polymorph F1

The phonons are the learned potential's, from a supercell of 2720 atoms and a mesh of 8×8×6 wave vectors. Distances are those of its static structure, with no thermal expansion.

#### Near contacts

Each row is a set of contacts that symmetry makes equal, in the first shell of its two elements. Two elements are listed if their shortest distance is within 1.25 times the larger of their nearest-neighbour distances. A shell ends at the widest gap in their distances that begins within 1.35 times the shortest. σ² is in Å². The last column is the share of the two atoms' separate motion at 300 K that their moving together removes.

| Pair | Length (Å) | In the primitive cell | σ² at 20 K | σ² at 100 K | σ² at 200 K | σ² at 300 K | σ² at 450 K | σ² at 600 K | Correlation |
| --- | --- | --- | --- | --- | --- | --- | --- | --- | --- |
| Ge–F | 1.699 | 1 | 0.0015 | 0.0015 | 0.0015 | 0.0016 | 0.0018 | 0.0021 | 96% |
| Ge–F | 1.705 | 1 | 0.0015 | 0.0015 | 0.0016 | 0.0016 | 0.0019 | 0.0022 | 94% |
| Ge–F | 1.766 | 1 | 0.0019 | 0.0019 | 0.0020 | 0.0023 | 0.0028 | 0.0034 | 92% |
| Ge–F | 1.802 | 1 | 0.0021 | 0.0022 | 0.0024 | 0.0027 | 0.0035 | 0.0043 | 92% |
| Ge–F | 1.808 | 1 | 0.0022 | 0.0023 | 0.0026 | 0.0031 | 0.0040 | 0.0050 | 89% |
| Ge–F | 1.812 | 1 | 0.0022 | 0.0023 | 0.0025 | 0.0030 | 0.0038 | 0.0048 | 90% |
| Ge–F | 1.822 | 1 | 0.0023 | 0.0023 | 0.0026 | 0.0031 | 0.0040 | 0.0050 | 91% |
| Ge–F | 1.826 | 1 | 0.0023 | 0.0024 | 0.0027 | 0.0032 | 0.0042 | 0.0052 | 89% |
| Ge–F | 1.830 | 1 | 0.0024 | 0.0025 | 0.0028 | 0.0034 | 0.0045 | 0.0056 | 90% |
| Ge–F | 1.838 | 1 | 0.0024 | 0.0025 | 0.0028 | 0.0034 | 0.0044 | 0.0056 | 89% |
| Ge–F | 1.838 | 1 | 0.0023 | 0.0024 | 0.0028 | 0.0033 | 0.0043 | 0.0054 | 89% |
| Ge–F | 1.843 | 1 | 0.0024 | 0.0025 | 0.0029 | 0.0034 | 0.0045 | 0.0057 | 87% |
| Sb–F | 1.833 | 1 | 0.0014 | 0.0014 | 0.0014 | 0.0015 | 0.0017 | 0.0020 | 94% |
| Sb–F | 1.834 | 1 | 0.0014 | 0.0014 | 0.0014 | 0.0015 | 0.0017 | 0.0021 | 95% |
| Sb–F | 1.834 | 1 | 0.0014 | 0.0014 | 0.0015 | 0.0015 | 0.0018 | 0.0021 | 96% |
| Sb–F | 1.835 | 1 | 0.0014 | 0.0014 | 0.0014 | 0.0015 | 0.0018 | 0.0021 | 94% |
| Sb–F | 1.840 | 1 | 0.0014 | 0.0014 | 0.0015 | 0.0016 | 0.0018 | 0.0021 | 96% |
| Sb–F | 1.840 | 1 | 0.0014 | 0.0014 | 0.0015 | 0.0016 | 0.0018 | 0.0021 | 95% |
| Sb–F | 1.882 | 1 | 0.0017 | 0.0017 | 0.0017 | 0.0019 | 0.0023 | 0.0027 | 94% |
| Sb–F | 1.886 | 1 | 0.0017 | 0.0017 | 0.0018 | 0.0019 | 0.0023 | 0.0028 | 92% |
| Sb–F | 1.892 | 1 | 0.0017 | 0.0017 | 0.0018 | 0.0020 | 0.0024 | 0.0029 | 93% |
| Sb–F | 1.895 | 1 | 0.0017 | 0.0017 | 0.0018 | 0.0020 | 0.0024 | 0.0029 | 91% |
| Sb–F | 1.899 | 1 | 0.0017 | 0.0018 | 0.0018 | 0.0020 | 0.0025 | 0.0030 | 92% |
| Sb–F | 1.901 | 1 | 0.0018 | 0.0018 | 0.0019 | 0.0021 | 0.0025 | 0.0031 | 91% |
| Sb–F | 1.904 | 1 | 0.0018 | 0.0018 | 0.0019 | 0.0021 | 0.0026 | 0.0032 | 92% |
| Sb–F | 1.905 | 1 | 0.0018 | 0.0018 | 0.0019 | 0.0021 | 0.0026 | 0.0032 | 91% |
| Sb–F | 1.913 | 1 | 0.0018 | 0.0018 | 0.0019 | 0.0022 | 0.0027 | 0.0033 | 92% |
| Sb–F | 1.921 | 1 | 0.0019 | 0.0019 | 0.0020 | 0.0023 | 0.0028 | 0.0035 | 90% |
| Sb–F | 1.929 | 1 | 0.0019 | 0.0019 | 0.0020 | 0.0023 | 0.0029 | 0.0035 | 91% |
| Sb–F | 1.937 | 1 | 0.0020 | 0.0020 | 0.0021 | 0.0024 | 0.0031 | 0.0038 | 91% |
| Bi–F | 2.164 | 1 | 0.0027 | 0.0030 | 0.0038 | 0.0049 | 0.0068 | 0.0088 | 78% |
| Bi–F | 2.182 | 1 | 0.0029 | 0.0032 | 0.0040 | 0.0052 | 0.0072 | 0.0093 | 77% |
| Bi–F | 2.186 | 1 | 0.0029 | 0.0031 | 0.0039 | 0.0050 | 0.0069 | 0.0089 | 81% |
| Bi–F | 2.222 | 1 | 0.0030 | 0.0035 | 0.0047 | 0.0062 | 0.0087 | 0.0113 | 71% |
| Bi–F | 2.272 | 1 | 0.0033 | 0.0039 | 0.0055 | 0.0074 | 0.0104 | 0.0136 | 74% |
| Bi–F | 2.273 | 1 | 0.0034 | 0.0039 | 0.0054 | 0.0072 | 0.0102 | 0.0133 | 72% |
| Bi–F | 2.311 | 1 | 0.0036 | 0.0043 | 0.0062 | 0.0084 | 0.0120 | 0.0157 | 70% |
| Bi–F | 2.315 | 1 | 0.0035 | 0.0042 | 0.0061 | 0.0083 | 0.0118 | 0.0155 | 71% |
| Bi–F | 2.334 | 1 | 0.0031 | 0.0038 | 0.0056 | 0.0076 | 0.0108 | 0.0141 | 71% |
| Bi–F | 2.355 | 1 | 0.0039 | 0.0047 | 0.0068 | 0.0093 | 0.0134 | 0.0175 | 65% |
| Bi–F | 2.357 | 1 | 0.0036 | 0.0048 | 0.0073 | 0.0102 | 0.0147 | 0.0193 | 66% |
| Bi–F | 2.365 | 1 | 0.0042 | 0.0051 | 0.0076 | 0.0106 | 0.0152 | 0.0200 | 61% |
| Bi–F | 2.387 | 1 | 0.0042 | 0.0053 | 0.0081 | 0.0113 | 0.0163 | 0.0215 | 63% |
| Bi–F | 2.393 | 1 | 0.0035 | 0.0045 | 0.0068 | 0.0095 | 0.0136 | 0.0179 | 66% |
| Bi–F | 2.431 | 1 | 0.0047 | 0.0063 | 0.0100 | 0.0141 | 0.0205 | 0.0271 | 52% |
| Bi–F | 2.447 | 1 | 0.0035 | 0.0052 | 0.0084 | 0.0118 | 0.0171 | 0.0225 | 58% |
| Bi–F | 2.460 | 1 | 0.0034 | 0.0049 | 0.0078 | 0.0110 | 0.0159 | 0.0209 | 57% |
| Bi–F | 2.462 | 1 | 0.0042 | 0.0065 | 0.0108 | 0.0154 | 0.0225 | 0.0297 | 53% |
| Bi–F | 2.464 | 1 | 0.0045 | 0.0059 | 0.0090 | 0.0127 | 0.0184 | 0.0242 | 53% |
| Bi–F | 2.494 | 1 | 0.0034 | 0.0051 | 0.0081 | 0.0114 | 0.0166 | 0.0219 | 59% |
| Bi–F | 2.506 | 1 | 0.0032 | 0.0051 | 0.0083 | 0.0117 | 0.0170 | 0.0223 | 50% |
| Bi–F | 2.513 | 1 | 0.0033 | 0.0049 | 0.0079 | 0.0110 | 0.0160 | 0.0210 | 56% |
| Bi–F | 2.578 | 1 | 0.0041 | 0.0063 | 0.0103 | 0.0146 | 0.0214 | 0.0282 | 48% |
| Bi–F | 2.588 | 1 | 0.0040 | 0.0068 | 0.0115 | 0.0166 | 0.0243 | 0.0321 | 42% |
| Bi–F | 2.606 | 1 | 0.0035 | 0.0061 | 0.0103 | 0.0148 | 0.0216 | 0.0285 | 46% |
| Bi–F | 2.726 | 1 | 0.0043 | 0.0076 | 0.0130 | 0.0188 | 0.0276 | 0.0365 | 32% |

Where a shell is narrow, a measurement sees its thermal σ² and the static variance of its lengths added together. By kind, and split at any gap of over 0.2 Å, these are:

| Pair | Contacts in the primitive cell | Mean length (Å) | Static variance (Å²) | Thermal σ² at 20 K (Å²) | At 300 K | Range of lengths (Å) | Range of σ² at 300 K |
| --- | --- | --- | --- | --- | --- | --- | --- |
| Ge–F | 12 | 1.799 | 0.0023 | 0.0021 | 0.0028 | 1.699 to 1.843 | 0.0016 to 0.0034 |
| Sb–F | 18 | 1.882 | 0.0012 | 0.0017 | 0.0019 | 1.833 to 1.937 | 0.0015 to 0.0024 |
| Bi–F | 26 | 2.400 | 0.0193 | 0.0036 | 0.0106 | 2.164 to 2.726 | 0.0049 to 0.0188 |

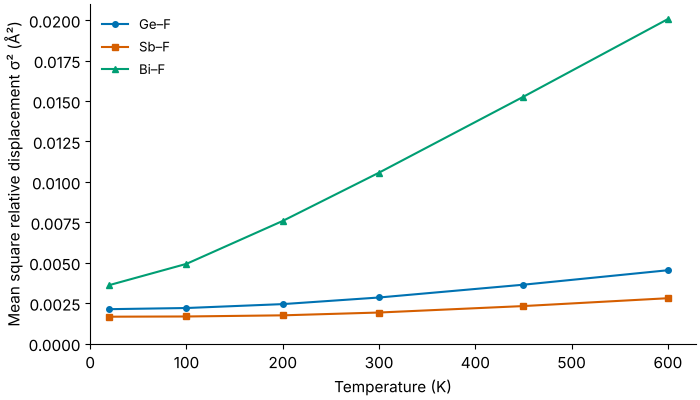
The mean σ² of each kind of near contact in F1. A stiff bond has a small value that rises slowly.

#### Pair distribution

Every pair within 13.5 Å adds a Gaussian of variance σ² at its distance. With ρᵢⱼ(r) the pairs of two elements per Å and per atom, each counted from both of its atoms, ρ the atoms per Å³ and w an element's weight, G(r) = Σ wᵢ·wⱼ·ρᵢⱼ(r)/(⟨w⟩²·r) − 4πr·ρ. Here ρ = 1/14.897. For X-rays w is taken as the atomic number, and for neutrons it is the natural element's scattering length in pymatgen's table. At 300 K, in 1/Å²:

| r (Å) | X-rays | neutrons |
| --- | --- | --- |
| 1.20 | −1.01 | −1.01 |
| 1.30 | −1.10 | −1.10 |
| 1.40 | −1.18 | −1.18 |
| 1.50 | −1.27 | −1.27 |
| 1.60 | −1.33 | −1.31 |
| 1.70 | −0.74 | −0.33 |
| 1.80 | 1.69 | 1.99 |
| 1.90 | 2.86 | 1.94 |
| 2.00 | −1.13 | −1.30 |
| 2.10 | −1.09 | −1.33 |
| 2.20 | 0.03 | −0.64 |
| 2.30 | 0.58 | −0.11 |
| 2.40 | 0.79 | 0.80 |
| 2.50 | 0.57 | 1.98 |
| 2.60 | 0.07 | 2.90 |
| 2.70 | −0.66 | 2.29 |
| 2.80 | −1.39 | 0.70 |
| 2.90 | −1.84 | −0.43 |
| 3.00 | −2.06 | −0.96 |
| 3.10 | −2.20 | −1.27 |
| 3.20 | −2.14 | −1.45 |
| 3.30 | −0.85 | −1.22 |
| 3.40 | −0.24 | −1.02 |
| 3.50 | −1.23 | −1.08 |
| 3.60 | −1.48 | −0.93 |
| 3.70 | −1.09 | −0.55 |
| 3.80 | −0.66 | −0.48 |
| 3.90 | 0.39 | −0.61 |
| 4.00 | 1.13 | −0.47 |
| 4.10 | 1.43 | −0.17 |
| 4.20 | 2.06 | 0.26 |
| 4.30 | 4.19 | 0.88 |
| 4.40 | 3.51 | 1.06 |
| 4.50 | 1.29 | 0.84 |
| 4.60 | 0.05 | 0.61 |
| 4.70 | −0.36 | 0.49 |
| 4.80 | −0.34 | 0.42 |
| 4.90 | −0.41 | 0.27 |
| 5.00 | −0.68 | 0.07 |
| 5.10 | −0.92 | 0.03 |
| 5.20 | −0.84 | 0.17 |
| 5.30 | −0.50 | 0.33 |
| 5.40 | −0.03 | 0.39 |
| 5.50 | 0.46 | 0.35 |
| 5.60 | 0.44 | 0.18 |
| 5.70 | −0.09 | −0.05 |
| 5.80 | −0.47 | −0.21 |
| 5.90 | −0.53 | −0.34 |
| 6.00 | −0.40 | −0.38 |
| 6.10 | −0.29 | −0.30 |
| 6.20 | −0.24 | −0.21 |
| 6.30 | −0.09 | −0.21 |
| 6.40 | −0.12 | −0.27 |
| 6.50 | −0.34 | −0.34 |
| 6.60 | −0.03 | −0.28 |
| 6.70 | 0.16 | −0.09 |
| 6.80 | −0.28 | 0.06 |
| 6.90 | −0.39 | 0.14 |
| 7.00 | −0.33 | 0.14 |
| 7.10 | −0.71 | 0.01 |
| 7.20 | −1.17 | −0.13 |
| 7.30 | −1.27 | −0.20 |
| 7.40 | −1.10 | −0.21 |
| 7.50 | −0.69 | −0.18 |
| 7.60 | −0.25 | −0.13 |
| 7.70 | −0.28 | −0.15 |
| 7.80 | −0.53 | −0.23 |
| 7.90 | −0.34 | −0.25 |
| 8.00 | 0.12 | −0.14 |

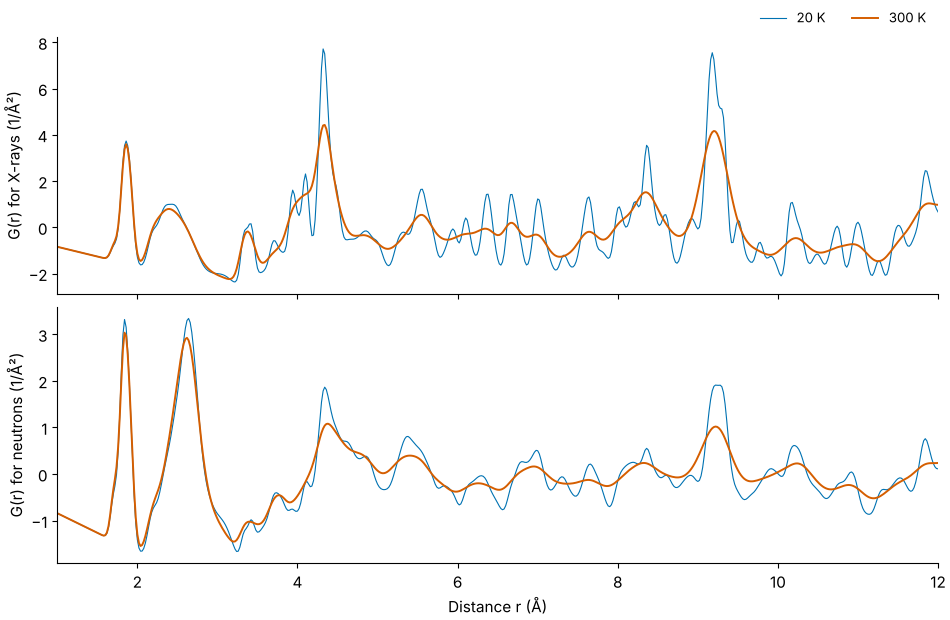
The reduced pair distribution function of F1 at 20 and 300 K, weighted for X-rays and for neutrons. The peaks' widths come from harmonic vibration alone, with no instrument's blur.

#### Kinetic energies and isotopes

An atom's kinetic energy K is half of its share of every mode's energy, and its mean force constant is its mass times its mean square angular frequency. K exceeds the classical 3kT/2 by an amount that, when hot, goes as the force constant over the mass, so among one element's sites the stiffest draws the heavy isotopes most. Modes too soft to count elsewhere are given their classical energy here. For a nominal isotope one unit heavier than the element's mean mass m, whether or not it has one, ln β = (K/kT − 3/2)/(m + 1), to first order in the mass. For the first site below at 300 K that is (50.369/25.852 − 1.5)/(19.00 + 1) = 22.42×10⁻³. Between two phases at equilibrium the difference of their 1000 ln β is the vibrational part of the fractionation, per thousand. In the heaviest elements the nucleus's size matters more.

| Element | Atoms | Nearest neighbour (Å) | K at 20 K (meV) | K at 300 K | K at 600 K | Force constant (N/m) | 1000 ln β at 300 K | At 600 K |
| --- | --- | --- | --- | --- | --- | --- | --- | --- |
| F | 1 | 1.705 | 31.466 | 50.369 | 83.985 | 202 | 22.42 | 6.22 |
| F | 1 | 1.895 | 29.120 | 48.201 | 82.642 | 158 | 18.23 | 4.92 |
| F | 1 | 1.699 | 31.356 | 50.426 | 84.042 | 204 | 22.53 | 6.27 |
| F | 1 | 1.929 | 29.384 | 47.760 | 82.346 | 148 | 17.37 | 4.63 |
| F | 1 | 1.882 | 29.769 | 48.614 | 82.884 | 165 | 19.03 | 5.15 |
| F | 1 | 1.913 | 28.210 | 47.622 | 82.300 | 147 | 17.11 | 4.59 |
| F | 1 | 1.892 | 28.429 | 47.947 | 82.505 | 153 | 17.74 | 4.79 |
| F | 1 | 1.808 | 29.717 | 47.827 | 82.362 | 148 | 17.50 | 4.65 |
| F | 1 | 2.164 | 24.446 | 44.749 | 80.669 | 95 | 11.55 | 3.01 |
| F | 1 | 1.937 | 30.193 | 47.889 | 82.390 | 149 | 17.62 | 4.68 |
| F | 1 | 1.921 | 30.203 | 48.170 | 82.573 | 155 | 18.17 | 4.85 |
| F | 1 | 1.838 | 29.998 | 47.568 | 82.189 | 142 | 17.00 | 4.48 |
| F | 1 | 1.822 | 32.001 | 48.558 | 82.734 | 159 | 18.92 | 5.01 |
| F | 1 | 1.802 | 31.013 | 48.521 | 82.749 | 160 | 18.85 | 5.02 |
| F | 1 | 1.834 | 31.472 | 50.382 | 83.993 | 202 | 22.45 | 6.23 |
| F | 1 | 1.886 | 29.788 | 48.629 | 82.893 | 166 | 19.05 | 5.16 |
| F | 1 | 1.901 | 28.957 | 47.995 | 82.510 | 153 | 17.83 | 4.79 |
| F | 1 | 1.812 | 31.471 | 48.459 | 82.699 | 158 | 18.73 | 4.97 |
| F | 1 | 1.830 | 31.271 | 48.235 | 82.558 | 154 | 18.29 | 4.84 |
| F | 1 | 1.899 | 29.603 | 48.161 | 82.597 | 156 | 18.15 | 4.88 |
| F | 1 | 1.905 | 29.331 | 48.074 | 82.550 | 155 | 17.98 | 4.83 |
| F | 1 | 1.766 | 31.948 | 49.299 | 83.228 | 176 | 20.35 | 5.49 |
| F | 1 | 1.835 | 31.644 | 50.465 | 84.043 | 204 | 22.61 | 6.27 |
| F | 1 | 2.182 | 27.728 | 45.768 | 81.183 | 111 | 13.52 | 3.51 |
| F | 1 | 1.840 | 30.968 | 50.183 | 83.869 | 198 | 22.06 | 6.11 |
| F | 1 | 1.843 | 32.283 | 48.706 | 82.811 | 162 | 19.20 | 5.08 |
| F | 1 | 1.833 | 30.947 | 50.300 | 83.965 | 201 | 22.29 | 6.20 |
| F | 1 | 1.826 | 30.391 | 47.862 | 82.361 | 148 | 17.57 | 4.65 |
| F | 1 | 1.904 | 29.045 | 47.963 | 82.491 | 153 | 17.77 | 4.77 |
| F | 1 | 1.840 | 31.529 | 50.291 | 83.924 | 200 | 22.27 | 6.16 |
| F | 1 | 1.834 | 30.814 | 50.177 | 83.879 | 198 | 22.05 | 6.12 |
| F | 1 | 1.838 | 31.883 | 48.564 | 82.736 | 159 | 18.93 | 5.01 |
| Ge | 1 | 1.705 | 28.809 | 48.450 | 82.796 | 622 | 5.08 | 1.38 |
| Ge | 1 | 1.699 | 28.801 | 48.413 | 82.784 | 621 | 5.06 | 1.37 |
| Sb | 1 | 1.834 | 23.989 | 46.650 | 81.863 | 861 | 2.48 | 0.68 |
| Sb | 1 | 1.834 | 23.969 | 46.668 | 81.873 | 863 | 2.49 | 0.68 |
| Sb | 1 | 1.833 | 23.729 | 46.596 | 81.837 | 856 | 2.46 | 0.67 |
| Bi | 1 | 2.164 | 9.747 | 39.996 | 78.179 | 208 | 0.22 | 0.06 |
| Bi | 1 | 2.182 | 10.027 | 40.033 | 78.198 | 215 | 0.23 | 0.06 |
| Bi | 1 | 2.222 | 9.940 | 39.935 | 78.146 | 197 | 0.21 | 0.05 |

### Limits

As a test, six supercells were drawn from the harmonic phonons' own distribution of displacements, with zero-point motion. This is the rms force that the harmonic constants miss in them, as a share of the whole, at the first of 100, 300 and 600 K where it passes 40%. The test's supercell is smaller than the phonons', and has harmonic constants of its own. A large share need not shift an element's mean frequency much.

| T (K) | All atoms of F1 | F | Ge | Sb | Bi |
| --- | --- | --- | --- | --- | --- |
| 600 | 48% | 52% | 42% | 40% | 47% |

The motion is harmonic, so the peaks are symmetric. These values have no error bar of their own. With the force constants interpolated between the supercell's own wave vectors, F1 has imaginary modes down to 0.17i THz, which are left out of any sum that meets them. At q = (0, 1/8, −1/8) in the conventional cell's reciprocal axes, interpolation gives 0.17i THz, and a supercell that holds that wave vector gives 0.23 THz. So that mode is an artefact of the interpolation. In F1 48% of the rms force at 600 K isn't harmonic, so its values at that temperature and above are rough. No separate long-range electric term is added to the phonons, so the splitting of longitudinal from transverse optical modes is missing at Γ and rough near it.

## Optical properties of Ge2Bi3Sb3F32 in polymorph F1

Values are for ordering F1-1 (P1) alone. It stands for 100% of this polymorph's weight at 300 K, which includes any orderings that have no DFT of their own.

#### Set-up

The cell has 40 atoms, and these vectors in Å, which fix the axes x, y and z and all fractional coordinates: a₁ = (8.3585, 0.0086, 0.0072); a₂ = (3.9876, 8.2192, 0.0086); a₃ = (3.0905, 0.2299, 8.6288). The ground state is that of r²SCAN+rVV10 in VASP, at 600 eV on a 3×3×3 mesh, with 348 valence electrons.

```
       N       E                     dE             d eps       ncg     rms          rms(c)
DAV:   1    -0.468493371547E+03   -0.46849E+03   -0.71597E+00 10338   0.436E+01    0.359E+00
DAV:   2    -0.468538870491E+03   -0.45499E-01   -0.20489E+00 11085   0.203E+01    0.230E+00
DAV:   3    -0.468571796550E+03   -0.32926E-01   -0.41262E-01 11760   0.587E+00    0.200E+00
DAV:   4    -0.468576855531E+03   -0.50590E-02   -0.63252E-02 11760   0.224E+00    0.119E+00
DAV:   5    -0.468579022863E+03   -0.21673E-02   -0.18734E-02 11760   0.208E+00    0.124E-01
DAV:   6    -0.468579495132E+03   -0.47227E-03   -0.71391E-03  9708   0.944E-01    0.186E-01
DAV:   7    -0.468579660310E+03   -0.16518E-03   -0.19878E-03 10572   0.451E-01    0.182E-01
DAV:   8    -0.468579724322E+03   -0.64012E-04   -0.69941E-04  8700   0.263E-01    0.162E-01
DAV:   9    -0.468579742663E+03   -0.18341E-04   -0.20671E-04  7548   0.129E-01    0.735E-02
DAV:  10    -0.468579743191E+03   -0.52741E-06   -0.40848E-05  5559   0.102E-01
   1 F= -.46857974E+03 E0= -.46857974E+03  d E =-.224187E-46
```

Its density was then held while many empty bands were found on other meshes. ε₂ is the sum of the squared dipoles of all the vertical transitions at each energy, integrated by tetrahedra, and ε₁ follows from it by the Kramers–Kronig relation. This treats electrons and holes as independent, so it has no excitons, no local fields and no transitions that need a phonon. These are the optical run's main settings.

```
ENCUT = 600
NBANDS = 348
ISMEAR = -5
SIGMA = 0.03
METAGGA = R2SCAN
LUSE_VDW = True
BPARAM = 11.95
CPARAM = 0.0093
ICHARG = 11
LOPTICS = True
OMEGAMAX = 120
NEDOS = 12001
CSHIFT = 1e-06
```

#### Convergence

On the 2×2×2 mesh VASP's real part begins with the static tensor:

```
  frequency dependent      REAL DIELECTRIC FUNCTION (independent particle, no local field effects) density-density
     E(ev)        X           Y           Z          XY          YZ          ZX
    0.000000    2.298086    2.353985    2.363011    0.007518   -0.003704    0.003690
```

On the 3×3×3 mesh VASP's real part begins with the static tensor:

```
  frequency dependent      REAL DIELECTRIC FUNCTION (independent particle, no local field effects) density-density
     E(ev)        X           Y           Z          XY          YZ          ZX
    0.000000    2.301618    2.355441    2.364306    0.007605   -0.003506    0.003579
```

| Mesh | Distinct points | Bands | Complete to (eV) | Least direct gap (eV) | ε₁(0) along x | Along y | Along z | Mean |
| --- | --- | --- | --- | --- | --- | --- | --- | --- |
| 2×2×2 | 8 | 360 | 30.21 | 4.965 | 2.298 | 2.354 | 2.363 | 2.338 |
| 3×3×3 | 14 | 360 | 29.93 | 5.019 | 2.302 | 2.355 | 2.364 | 2.340 |

A run is complete up to its top band's lowest level, measured from the valence top. VASP rounds the number of bands up to suit its processors, so two meshes can have unlike numbers. The finer mesh is the one used from here on. As a check, the static limit was also summed directly from the dipoles at the mesh's points, as ε = 1 + (8π e²/V) Σ w r²/ΔE, where r² is the squared dipole as a mean over x, y and z, with e² = 14.400 eV Å, V = 592.31 Å³ and w each point's weight with its spins. That gives 2.341, against 2.340 from VASP. Up to 27 eV, where both runs are complete, this sum is 2.253 on the coarser mesh and 2.254 on the finer. The table shows how this sum and the oscillator strengths build up with the transitions' energy.

| Up to (eV) | ε₁(0) so far | Electrons' worth of strength |
| --- | --- | --- |
| 6 | 1.068 | 0.94 |
| 7 | 1.171 | 2.88 |
| 8 | 1.353 | 7.25 |
| 9 | 1.484 | 11.29 |
| 10 | 1.603 | 15.94 |
| 11 | 1.681 | 19.55 |
| 12 | 1.728 | 22.23 |
| 13 | 1.791 | 26.51 |
| 14 | 1.846 | 30.77 |
| 16 | 1.940 | 39.89 |
| 18 | 2.019 | 49.67 |
| 20 | 2.097 | 61.77 |
| 22 | 2.161 | 73.74 |
| 24 | 2.207 | 84.31 |
| 26 | 2.240 | 93.00 |
| 28 | 2.266 | 101.22 |
| 30 | 2.292 | 110.40 |
| all | 2.341 | 147.82 |

A complete set of bands would give about the cell's 348 electrons, so 200 are missing, all in transitions above 29.93 eV. One electron's strength at the energy ΔE adds (4π e² ħ²/mV)/ΔE² = 2.33 eV²/ΔE² to the static permittivity. So the permittivity here is too low, by at most 200 × 2.33/29.93² = 0.52, and by less as far as those transitions lie higher.

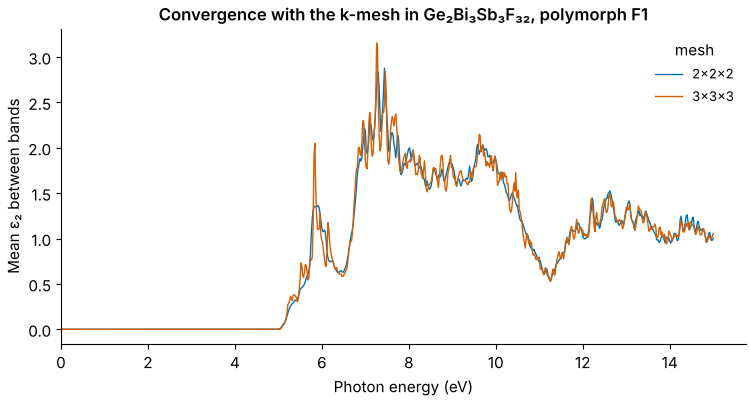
The mean ε₂ of transitions between bands on each k-mesh, as calculated, with no shift and no further smoothing.

#### The gap

The band edges were sought on the finer mesh and in a further run at the held density, at Γ and at the band edges' own points. These are VASP's levels in eV round the gap, where the edges and the least direct gap lie.

```
 k-point     2 :       0.0000    0.0000    0.3333
  band No.  band energies     occupation
    173      -2.1918      2.00000
    174      -2.1865      2.00000
    175       3.1119      0.00000
    176       3.5562      0.00000
 k-point     1 :       0.3333    0.0000    0.0000
  band No.  band energies     occupation
    173      -2.2206      2.00000
    174      -2.1954      2.00000
    175       2.8230      0.00000
    176       3.2779      0.00000
```

So r²SCAN+rVV10 has the valence top at (0, 0, 0.333) and the conduction bottom at (0.333, 0, 0), and its gap is 2.8230 − (-2.1865) = 5.010 eV. The least direct gap is 5.018 eV, at (0.333, 0, 0).

A semilocal functional tends to make gaps too narrow, so the levels were calculated again in the hybrid HSE06. A gap needs fewer k-points than a spectrum does. It was run at 500 eV on a 2×2×2 mesh, with the band edges' own points added at no weight where the mesh lacks them. r²SCAN was run first with the same settings and no rVV10, to give the starting orbitals and a gap to compare with.

```
 k-point     5 :       0.0000    0.0000    0.5000
  band No.  band energies     occupation
    173      -2.1832      2.00000
    174      -2.1771      2.00000
    175       3.1287      0.00000
    176       3.5620      0.00000
 k-point     2 :       0.5000    0.0000    0.0000
  band No.  band energies     occupation
    173      -2.2175      2.00000
    174      -2.1878      2.00000
    175       2.7916      0.00000
    176       3.1900      0.00000
```

Its gap is 2.7916 − (-2.1771) = 4.969 eV, and its least direct gap among these few points 4.979 eV. The hybrid then took these settings and cycles.

```
ENCUT = 500
NBANDS = 192
GGA = PE
LHFCALC = True
HFSCREEN = 0.20787
PRECFOCK = Fast
```

```
       N       E                     dE             d eps       ncg     rms          rms(c)
DAV:   1    -0.240638052777E+03   -0.24064E+03   -0.33234E+00  6660   0.257E+01    0.298E+00
DAV:   2    -0.240727151057E+03   -0.89098E-01   -0.75023E-01  7104   0.554E+00    0.168E+00
DAV:   3    -0.240733403226E+03   -0.62522E-02   -0.66721E-02  7632   0.199E+00    0.119E+00
DAV:   4    -0.240732681136E+03    0.72209E-03   -0.55473E-03  4608   0.688E-01    0.870E-01
DAV:   5    -0.240732008915E+03    0.67222E-03   -0.10146E-03  2652   0.470E-01    0.652E-01
DAV:   6    -0.240731643156E+03    0.36576E-03   -0.66292E-04  2328   0.465E-01    0.490E-01
DAV:   7    -0.240731468239E+03    0.17492E-03   -0.62652E-04  2280   0.445E-01
   1 F= -.24073147E+03 E0= -.24073147E+03  d E =-.354012-101
```

These are its levels at every point that was run.

```
 k-point     1 :       0.0000    0.0000    0.0000
  band No.  band energies     occupation
    173      -3.2605      2.00000
    174      -2.9352      2.00000
    175       3.4471      0.00000
    176       3.9114      0.00000
 k-point     2 :       0.5000    0.0000    0.0000
  band No.  band energies     occupation
    173      -3.3265      2.00000
    174      -3.0431      2.00000
    175       3.0624      0.00000
    176       3.4925      0.00000
 k-point     3 :       0.0000    0.5000    0.0000
  band No.  band energies     occupation
    173      -3.3329      2.00000
    174      -3.0214      2.00000
    175       3.6243      0.00000
    176       3.8086      0.00000
 k-point     4 :       0.5000    0.5000    0.0000
  band No.  band energies     occupation
    173      -3.3270      2.00000
    174      -3.1406      2.00000
    175       3.1747      0.00000
    176       3.3957      0.00000
 k-point     5 :       0.0000    0.0000    0.5000
  band No.  band energies     occupation
    173      -3.3388      2.00000
    174      -2.8900      2.00000
    175       3.4307      0.00000
    176       3.8962      0.00000
 k-point     6 :       0.5000    0.0000    0.5000
  band No.  band energies     occupation
    173      -3.3431      2.00000
    174      -3.0831      2.00000
    175       3.2501      0.00000
    176       3.3435      0.00000
 k-point     7 :       0.0000    0.5000    0.5000
  band No.  band energies     occupation
    173      -3.3381      2.00000
    174      -3.1306      2.00000
    175       3.5737      0.00000
    176       3.7871      0.00000
 k-point     8 :       0.5000    0.5000    0.5000
  band No.  band energies     occupation
    173      -3.3442      2.00000
    174      -3.1428      2.00000
    175       3.1545      0.00000
    176       3.4795      0.00000
 k-point     9 :       0.0000    0.0000    0.3333
  band No.  band energies     occupation
    173      -3.3381      2.00000
    174      -2.8991      2.00000
    175       3.4326      0.00000
    176       3.9054      0.00000
 k-point    10 :       0.3333    0.0000    0.0000
  band No.  band energies     occupation
    173      -3.3152      2.00000
    174      -3.0146      2.00000
    175       3.1185      0.00000
    176       3.6061      0.00000
```

The valence top lies at (0, 0, 0.5) and the conduction bottom at (0.5, 0, 0), so the gap is 3.0624 − (-2.8900) = 5.952 eV. Among these points the least direct gap is 6.106 eV, at (0.5, 0, 0). At the same settings the hybrid thus changes the gap by +0.984 eV. Those settings, with no rVV10, a lower cutoff and fewer points, take the gap from r²SCAN+rVV10's 5.010 to 4.969 eV, which no error bar here covers. Against the gap of the spectrum's own bands, HSE06's lies 5.9524 − 5.0095 = 0.9429 eV higher. Moving all their empty levels up by that puts their least direct gap at 5.018 + 0.943 = 5.96 eV.

For an error bar both were run again on a 2×1×1 mesh. First r²SCAN, then HSE06:

```
 k-point     3 :       0.0000    0.0000    0.3333
  band No.  band energies     occupation
    173      -2.1847      2.00000
    174      -2.1815      2.00000
    175       3.1314      0.00000
    176       3.5729      0.00000
 k-point     2 :       0.5000    0.0000    0.0000
  band No.  band energies     occupation
    173      -2.2180      2.00000
    174      -2.1887      2.00000
    175       2.7923      0.00000
    176       3.1905      0.00000
```

```
 k-point     3 :       0.0000    0.0000    0.3333
  band No.  band energies     occupation
    173      -3.3436      2.00000
    174      -2.9042      2.00000
    175       3.4354      0.00000
    176       3.9063      0.00000
 k-point     2 :       0.5000    0.0000    0.0000
  band No.  band energies     occupation
    173      -3.3325      2.00000
    174      -3.0552      2.00000
    175       3.0686      0.00000
    176       3.4994      0.00000
```

Here the gaps are 2.7923 − (-2.1815) = 4.974 eV and 3.0686 − (-2.9042) = 5.973 eV, so the hybrid's change is +0.999 eV. HSE06's gaps on the two meshes differ by |5.9524 − 5.9728| = 0.0204 eV.

Heavy atoms' orbitals make up part of the band edges, so r²SCAN was also run with spinors and spin–orbit coupling, self-consistently on a 2×2×2 mesh with the band edges' own points added. These are the edges without the coupling, and then with it, where each level holds one electron.

```
 k-point     5 :       0.0000    0.0000    0.5000
  band No.  band energies     occupation
    173      -2.1832      2.00000
    174      -2.1771      2.00000
    175       3.1288      0.00000
    176       3.5621      0.00000
 k-point     2 :       0.5000    0.0000    0.0000
  band No.  band energies     occupation
    173      -2.2175      2.00000
    174      -2.1879      2.00000
    175       2.7916      0.00000
    176       3.1901      0.00000
```

```
 k-point     5 :       0.0000    0.0000    0.5000
  band No.  band energies     occupation
    345      -2.2103      1.00000
    346      -2.2103      1.00000
    347      -2.1862      1.00000
    348      -2.1862      1.00000
    349       2.7404      0.00000
    350       2.7404      0.00000
    351       3.0346      0.00000
    352       3.0346      0.00000
 k-point     2 :       0.5000    0.0000    0.0000
  band No.  band energies     occupation
    345      -2.2495      1.00000
    346      -2.2494      1.00000
    347      -2.2064      1.00000
    348      -2.2064      1.00000
    349       2.5004      0.00000
    350       2.5005      0.00000
    351       2.7874      0.00000
    352       2.7874      0.00000
```

The gap goes from 2.7916 − (-2.1771) = 4.969 eV to 2.5004 − (-2.1862) = 4.687 eV, a change of -0.282 eV. Added to HSE06's gap, that gives 5.67 eV. The spectrum below leaves the coupling out.

#### Which transitions are allowed

A transition's oscillator strength along an axis is f = ΔE |r|² / (ħ²/2m), with r the dipole between its two states, read from VASP's file WAVEDER. It is added up over degenerate levels, for one spin. ħ²/2m is 3.810 eV Å². Here and below, physical constants are CODATA's. V1 is the highest filled band and C1 the lowest empty one. Here a transition counts as allowed if f reaches 0.05 along some axis, as forbidden if it stays under 0.001, and as weak in between. These are the lowest at the points of the further run, among those from at most the 11 highest filled bands to at most the 7 lowest empty ones, with r²SCAN+rVV10's own energies.

At (0.333, 0, 0):

| ΔE (eV) | From | To | r² along x, y, z (Å²) | f along x | f along y | f along z | Kind |
| --- | --- | --- | --- | --- | --- | --- | --- |
| 5.018 | V1 (F p 99%) | C1 (F p 35%, Sb s 31% and Bi p 21%) | 0.0002, 0.0002, 0.0009 | 0.0003 | 0.0003 | 0.0012 | weak |
| 5.044 | V2 (F p 97%) | C1 (F p 35%, Sb s 31% and Bi p 21%) | 0.0068, 0.0002, 0.0022 | 0.0090 | 0.0002 | 0.0029 | weak |
| 5.140 | V3 (F p 75% and Bi s 21%) | C1 (F p 35%, Sb s 31% and Bi p 21%) | 0.0276, 0.0039, 0.0440 | 0.0373 | 0.0052 | 0.0593 | allowed |
| 5.148 | V4 (F p 96%) | C1 (F p 35%, Sb s 31% and Bi p 21%) | 0.0103, 0.0004, 0.0144 | 0.0139 | 0.0006 | 0.0195 | weak |
| 5.201 | V5 (F p 93%) | C1 (F p 35%, Sb s 31% and Bi p 21%) | 0.0160, 0.0122, 0.0175 | 0.0219 | 0.0167 | 0.0238 | weak |
| 5.436 | V6 (F p 75% and Bi s 21%) | C1 (F p 35%, Sb s 31% and Bi p 21%) | 0.0238, 0.0407, 0.0139 | 0.0340 | 0.0581 | 0.0199 | allowed |
| 5.473 | V1 (F p 99%) | C2 (F p 40%, Sb s 33% and Bi p 15%) | 0.0001, 0.0002, 0.0024 | 0.0001 | 0.0003 | 0.0035 | weak |
| 5.498 | V2 (F p 97%) | C2 (F p 40%, Sb s 33% and Bi p 15%) | 0.0024, 0.0020, 0.0039 | 0.0035 | 0.0029 | 0.0056 | weak |
| 5.595 | V3 (F p 75% and Bi s 21%) | C2 (F p 40%, Sb s 33% and Bi p 15%) | 0.0224, 0.0312, 0.0449 | 0.0329 | 0.0458 | 0.0660 | allowed |
| 5.603 | V4 (F p 96%) | C2 (F p 40%, Sb s 33% and Bi p 15%) | 0.0012, 0.0036, 0.0118 | 0.0018 | 0.0053 | 0.0173 | weak |
| 5.643 | V7 (F p 97%) | C1 (F p 35%, Sb s 31% and Bi p 21%) | 0.0241, 0.0093, 0.0039 | 0.0357 | 0.0137 | 0.0058 | weak |
| 5.656 | V5 (F p 93%) | C2 (F p 40%, Sb s 33% and Bi p 15%) | 0.0109, 0.0089, 0.0148 | 0.0162 | 0.0133 | 0.0220 | weak |

At (0, 0, 0.333):

| ΔE (eV) | From | To | r² along x, y, z (Å²) | f along x | f along y | f along z | Kind |
| --- | --- | --- | --- | --- | --- | --- | --- |
| 5.298 | V1 (F p 82% and Bi s 15%) | C1 (F p 39%, Sb s 33% and Bi p 15%) | 0.0108, 0.1047, 0.0273 | 0.0150 | 0.1456 | 0.0380 | allowed |
| 5.304 | V2 (F p 98%) | C1 (F p 39%, Sb s 33% and Bi p 15%) | 0.0009, 0.0023, 0.0007 | 0.0013 | 0.0032 | 0.0010 | weak |
| 5.371 | V3 (F p 83% and Bi s 14%) | C1 (F p 39%, Sb s 33% and Bi p 15%) | 0.0101, 0.0910, 0.0238 | 0.0143 | 0.1283 | 0.0336 | allowed |
| 5.445 | V4 (F p 99%) | C1 (F p 39%, Sb s 33% and Bi p 15%) | 0.0008, 0.0018, 0.0020 | 0.0012 | 0.0026 | 0.0028 | weak |
| 5.484 | V5 (F p 97%) | C1 (F p 39%, Sb s 33% and Bi p 15%) | 0.0024, 0.0055, 0.0036 | 0.0034 | 0.0080 | 0.0052 | weak |
| 5.743 | V1 (F p 82% and Bi s 15%) | C2 (F p 42%, Sb s 34% and Bi p 13%) | 0.0231, 0.0038, 0.0036 | 0.0348 | 0.0057 | 0.0055 | weak |
| 5.748 | V2 (F p 98%) | C2 (F p 42%, Sb s 34% and Bi p 13%) | 0.0052, 0.0011, 0.0008 | 0.0078 | 0.0017 | 0.0012 | weak |
| 5.800 | V6 (F p 77% and Bi s 19%) | C1 (F p 39%, Sb s 33% and Bi p 15%) | 0.0004, 0.0503, 0.0133 | 0.0006 | 0.0765 | 0.0202 | allowed |
| 5.815 | V3 (F p 83% and Bi s 14%) | C2 (F p 42%, Sb s 34% and Bi p 13%) | 0.0363, 0.0054, 0.0056 | 0.0554 | 0.0083 | 0.0086 | allowed |
| 5.890 | V4 (F p 99%) | C2 (F p 42%, Sb s 34% and Bi p 13%) | 0.0001, 0.0001, 0.0004 | 0.0001 | 0.0001 | 0.0006 | forbidden |
| 5.902 | V1 (F p 82% and Bi s 15%) | C3 (F p 46% and Sb s 37%) | 0.0240, 0.0099, 0.0194 | 0.0372 | 0.0154 | 0.0300 | weak |
| 5.908 | V2 (F p 98%) | C3 (F p 46% and Sb s 37%) | 0.0014, 0.0009, 0.0007 | 0.0022 | 0.0014 | 0.0011 | weak |

At Γ:

| ΔE (eV) | From | To | r² along x, y, z (Å²) | f along x | f along y | f along z | Kind |
| --- | --- | --- | --- | --- | --- | --- | --- |
| 5.321 | V1 (F p 99%) | C1 (F p 38%, Sb s 33% and Bi p 15%) | 0.0013, 0.0015, 0.0000 | 0.0018 | 0.0021 | 0.0001 | weak |
| 5.331 | V2 (F p 90%) | C1 (F p 38%, Sb s 33% and Bi p 15%) | 0.0228, 0.0021, 0.0123 | 0.0319 | 0.0030 | 0.0171 | weak |
| 5.401 | V3 (F p 75% and Bi s 21%) | C1 (F p 38%, Sb s 33% and Bi p 15%) | 0.0360, 0.0023, 0.0559 | 0.0511 | 0.0033 | 0.0793 | allowed |
| 5.457 | V4 (F p 99%) | C1 (F p 38%, Sb s 33% and Bi p 15%) | 0.0002, 0.0001, 0.0062 | 0.0002 | 0.0002 | 0.0089 | weak |
| 5.495 | V5 (F p 94%) | C1 (F p 38%, Sb s 33% and Bi p 15%) | 0.0175, 0.0605, 0.0001 | 0.0252 | 0.0873 | 0.0002 | allowed |
| 5.710 | V6 (F p 74% and Bi s 22%) | C1 (F p 38%, Sb s 33% and Bi p 15%) | 0.0000, 0.1824, 0.0149 | 0.0001 | 0.2734 | 0.0223 | allowed |
| 5.747 | V1 (F p 99%) | C2 (F p 44%, Sb s 35% and Bi p 11%) | 0.0000, 0.0018, 0.0005 | 0.0000 | 0.0027 | 0.0008 | weak |
| 5.757 | V2 (F p 90%) | C2 (F p 44%, Sb s 35% and Bi p 11%) | 0.0054, 0.0011, 0.0088 | 0.0082 | 0.0017 | 0.0132 | weak |
| 5.827 | V3 (F p 75% and Bi s 21%) | C2 (F p 44%, Sb s 35% and Bi p 11%) | 0.0157, 0.0044, 0.0266 | 0.0241 | 0.0067 | 0.0407 | weak |
| 5.864 | V1 (F p 99%) | C3 (F p 43%, Sb s 35% and Bi p 11%) | 0.0018, 0.0001, 0.0000 | 0.0028 | 0.0002 | 0.0000 | weak |
| 5.874 | V2 (F p 90%) | C3 (F p 43%, Sb s 35% and Bi p 11%) | 0.0163, 0.0118, 0.0383 | 0.0251 | 0.0182 | 0.0591 | allowed |
| 5.883 | V4 (F p 99%) | C2 (F p 44%, Sb s 35% and Bi p 11%) | 0.0004, 0.0000, 0.0004 | 0.0006 | 0.0000 | 0.0007 | forbidden |

The lowest transition, at (0.333, 0, 0), goes from F p 99% to F p 35%, Sb s 31% and Bi p 21%. It is weak, with f = 0.001 along z. The lowest allowed one at the points listed lies 0.122 eV higher, at (0.333, 0, 0).

#### The spectrum

These are rows of VASP's imaginary part, every 0.1 eV and then every 0.5, on the 3×3×3 mesh, from just under the gap, before any shift.

```
  frequency dependent IMAGINARY DIELECTRIC FUNCTION (independent particle, no local field effects) density-density
     E(ev)      X         Y         Z        XY        YZ        ZX
    4.800000    0.000000    0.000000    0.000000    0.000000    0.000000    0.000000
    4.900000    0.000000    0.000000    0.000000    0.000000    0.000000    0.000000
    5.000000    0.000000    0.000000    0.000000    0.000000    0.000000    0.000000
    5.100000    0.026264    0.066708    0.024450   -0.008228    0.012175    0.001554
    5.200000    0.157621    0.173282    0.213824   -0.026221    0.089251    0.097353
    5.300000    0.282046    0.349588    0.366087   -0.032465    0.164923    0.141400
    5.400000    0.295430    0.363743    0.425881   -0.016310    0.178650    0.123796
    5.500000    0.438799    0.601504    0.536635    0.045083    0.266541    0.172753
    5.600000    0.592892    0.618796    0.628372    0.064165    0.186250    0.152484
    5.700000    0.678884    0.525978    0.463849   -0.002002    0.094122    0.029938
    5.800000    1.917936    0.738415    0.782320    0.055201    0.149048   -0.063568
    5.900000    1.750076    0.692476    0.850499    0.214679    0.088178    0.073805
    6.000000    1.391572    0.739103    0.823601    0.023018    0.081114   -0.105811
    6.100000    0.714764    0.737672    0.581555   -0.055111   -0.031147   -0.220622
    6.200000    0.934174    0.765321    0.882964   -0.014021    0.012591   -0.136204
    6.300000    0.695834    0.670695    0.655345    0.082609    0.059342   -0.078945
    6.400000    0.592154    0.641814    0.567051    0.101028    0.028089   -0.045934
    6.500000    0.540042    0.635221    0.533629    0.070757    0.068663   -0.046497
    6.600000    0.828838    0.801952    0.662307    0.130586    0.086480    0.071810
    6.700000    1.006674    1.246565    0.851111    0.241034    0.214939    0.166437
    6.800000    1.335227    2.365156    1.511203    0.459914    0.417882    0.462426
    6.900000    1.188869    2.377251    2.103185    0.345720    0.674625    0.508047
    7.000000    1.321642    2.358708    1.821931    0.001407    0.271676    0.226528
    7.100000    1.712252    2.939563    2.627287    0.009695   -0.395231    0.237926
    7.200000    1.742477    2.322552    2.466664    0.282748   -0.642324   -0.106801
    7.300000    1.718213    2.563748    2.951671    0.156836   -0.493540   -0.135746
    7.400000    1.817473    2.233121    3.166683   -0.290786   -0.210863   -0.356536
    7.500000    1.484602    2.215044    2.515102   -0.229921   -0.361252   -0.213120
    7.600000    1.855074    2.221919    2.798417   -0.350766   -0.503472   -0.201827
    7.700000    1.685403    2.443961    2.885212   -0.263056   -0.779229    0.023269
    7.800000    1.335190    1.743282    1.993146   -0.118859   -0.354773    0.037310
    7.900000    1.599793    1.839878    2.258702   -0.113729   -0.402895    0.005017
    8.000000    1.840012    1.594735    2.026160    0.031379   -0.207766   -0.289933
    8.100000    1.843884    1.654243    2.508044   -0.068474   -0.154287   -0.141489
    8.200000    1.615869    1.585378    1.913113   -0.028482   -0.027267    0.043757
    8.300000    1.593740    1.567459    1.982706   -0.171904   -0.101023    0.045858
    8.400000    1.559700    1.466925    1.578541   -0.021603   -0.109981   -0.024811
    8.500000    1.648572    1.652827    1.618941    0.095278    0.008100    0.038460
    8.600000    1.690206    1.867777    1.631135    0.175488    0.060517    0.034048
    8.700000    1.772324    1.689705    1.501648    0.051285    0.057849   -0.072232
    8.800000    1.553313    1.693291    1.701348    0.144035    0.003619    0.092933
    8.900000    1.579101    1.768380    1.805566   -0.109590   -0.102689    0.020040
    9.000000    1.530022    2.009356    1.938896    0.057766   -0.037831    0.109594
    9.100000    1.272458    1.850366    1.559900    0.018715   -0.019307    0.044320
    9.200000    1.637365    2.037125    1.636564   -0.040684   -0.105723    0.021641
    9.300000    1.483047    1.917424    1.518115   -0.064804   -0.181804    0.017285
    9.400000    1.401467    1.809052    1.551990    0.008947   -0.136785   -0.000935
    9.500000    1.519238    2.116595    1.654309   -0.028558   -0.078811   -0.019777
    9.600000    1.586549    2.142537    2.317493   -0.021805   -0.262508   -0.085322
    9.700000    1.588277    2.370530    2.183735    0.014232   -0.147641   -0.207997
    9.800000    1.743284    1.914413    1.964888    0.032337   -0.050662   -0.089534
    9.900000    2.030334    1.918288    1.848092   -0.068397    0.035081   -0.083168
   10.000000    1.689497    1.933462    1.890007   -0.077764   -0.184412   -0.251295
   10.100000    1.544836    1.861049    1.951873    0.094858    0.250432   -0.110513
   10.200000    1.711955    1.511667    1.912439    0.061290    0.213323    0.091547
   10.300000    1.590291    1.278799    1.521134    0.093030    0.255020   -0.123401
   10.400000    1.793445    1.273096    1.476776    0.025817    0.418705    0.023581
   10.500000    1.644455    1.159508    1.558551   -0.033214    0.441223    0.076736
   10.600000    1.402258    0.918316    1.288750   -0.159566    0.315424   -0.040807
   10.700000    1.390156    0.800823    0.894989   -0.206235    0.207964   -0.054469
   10.800000    1.293295    0.680877    0.783632   -0.123712    0.104679   -0.026437
   10.900000    0.979110    0.834104    0.649849   -0.091426   -0.040116   -0.021180
   11.000000    0.823894    0.948110    0.690396   -0.038420   -0.052696   -0.077909
   11.100000    0.663623    0.590955    0.539626   -0.006740    0.024552   -0.037760
   11.200000    0.524058    0.693806    0.580007    0.000808   -0.006922   -0.036853
   11.300000    0.572744    0.670059    0.667444   -0.028386    0.078750   -0.103950
   11.400000    0.602821    0.889036    0.800421   -0.056353    0.075763   -0.089881
   11.500000    0.701547    0.753845    0.861035   -0.068095    0.074577   -0.141566
   11.600000    0.852545    0.963806    1.020387   -0.119663   -0.007845   -0.087922
   11.700000    0.910414    0.988163    1.039928   -0.052866    0.051077    0.013625
   11.800000    0.920234    0.994138    0.995772   -0.023996    0.040571   -0.082468
   11.900000    0.978276    0.982272    1.201846    0.051172    0.094581   -0.042752
   12.000000    1.019884    1.074750    1.183615    0.017136   -0.057948   -0.142917
   12.100000    1.048074    1.011066    1.041191    0.050367   -0.094094   -0.085481
   12.200000    1.049694    1.720912    1.532436    0.044406   -0.392355   -0.141908
   12.300000    1.093846    1.310770    1.296847   -0.158052    0.037057    0.092874
   12.400000    0.963181    1.365787    1.250275    0.055614   -0.183613   -0.079472
   12.500000    1.476861    1.447688    1.468837   -0.082699   -0.243537    0.028831
   12.600000    1.544646    1.633989    1.364854   -0.082988   -0.167549   -0.011982
   12.700000    1.537698    1.386035    1.305933   -0.006285    0.193027    0.097215
   12.800000    1.275038    1.148329    1.180896   -0.029128    0.035281    0.062683
   12.900000    1.209030    1.018542    1.258944    0.015886   -0.056574   -0.016866
   13.000000    1.487473    1.106740    1.463294   -0.160554   -0.093563    0.104688
   13.100000    1.253036    1.259397    1.302808   -0.057834    0.056051    0.058654
   13.200000    1.023035    0.961200    1.225140    0.075609    0.114505   -0.060980
   13.300000    1.284650    1.235769    1.460132    0.092548   -0.051477    0.026867
   13.400000    1.188873    1.143615    1.152851   -0.013808   -0.038946   -0.008287
   13.500000    1.090371    1.265545    1.119756    0.085423   -0.007801    0.037614
   13.600000    1.219740    1.077868    1.092540   -0.030939   -0.035683    0.047790
   13.700000    1.059907    0.986273    0.956475    0.001907   -0.006901    0.029152
   13.800000    1.127169    0.989467    0.944734    0.025205    0.078268    0.007367
   13.900000    1.189709    1.004655    0.841816   -0.097844    0.048450    0.011272
   14.000000    1.138899    1.130079    0.925853   -0.065033    0.086322    0.017240
   14.100000    1.160315    1.057244    0.821166    0.022578    0.097961    0.036312
   14.200000    1.237309    1.031065    0.817710    0.076556    0.030660    0.016139
   14.300000    1.204452    1.014415    0.947269    0.092813    0.015640    0.001328
   14.400000    1.214433    1.213467    0.956554    0.122788    0.059248    0.058394
   14.500000    1.234725    1.163366    1.088555    0.044945    0.148629    0.043889
   14.600000    1.077136    1.028130    1.005413    0.067259    0.029344    0.031152
   14.700000    1.098363    1.069129    0.922876    0.086473   -0.028143   -0.004805
   14.800000    1.163959    1.096770    1.016972    0.047011    0.014197    0.044895
   14.900000    1.173182    0.973602    0.984862    0.068976    0.007865   -0.016949
   15.000000    1.121367    1.098902    0.994660    0.040363   -0.035091    0.031119
   15.500000    1.185683    1.047248    1.071642   -0.040050    0.006826    0.064079
   16.000000    1.346859    1.118758    1.161390   -0.017110   -0.070972    0.035137
   16.500000    1.007157    1.015958    1.005455    0.051145   -0.060537   -0.001726
   17.000000    1.059315    1.175148    1.050433    0.057657    0.054055    0.062755
   17.500000    0.930800    0.964132    0.981422    0.020032    0.003429    0.023344
   18.000000    0.960832    1.087734    1.004358    0.003980   -0.075705   -0.017958
   18.500000    1.163883    1.195517    1.089861   -0.087584   -0.045696   -0.055628
   19.000000    1.220633    1.240003    1.143437   -0.040359    0.012706   -0.019484
   19.500000    1.155487    1.241661    1.165814   -0.001339    0.079841   -0.013452
   20.000000    1.095227    1.153318    1.095374    0.030391   -0.015801    0.003419
   20.500000    1.088768    1.060960    1.035360    0.077530   -0.013030    0.039256
   21.000000    1.114749    1.193588    1.098215    0.051985   -0.047141   -0.002379
   21.500000    0.994023    0.989581    0.992692    0.003775   -0.039940    0.038923
   22.000000    0.946664    0.960794    1.004577   -0.012628   -0.048009    0.011749
   22.500000    0.854887    0.828799    0.896797   -0.014975   -0.020749   -0.003363
   23.000000    0.841781    0.821412    0.877833    0.002339   -0.009918    0.017596
   23.500000    0.817675    0.822920    0.842071    0.043053    0.027598   -0.016081
   24.000000    0.666665    0.674975    0.686500    0.009936    0.026921    0.008330
```

Every transition under 30 eV was moved up by the 0.943 eV that brings the gap to HSE06's, with its dipole kept, and ε₁ was found again. That takes the mean static permittivity from 2.34 to 2.23, with principal values from 2.20 to 2.26.

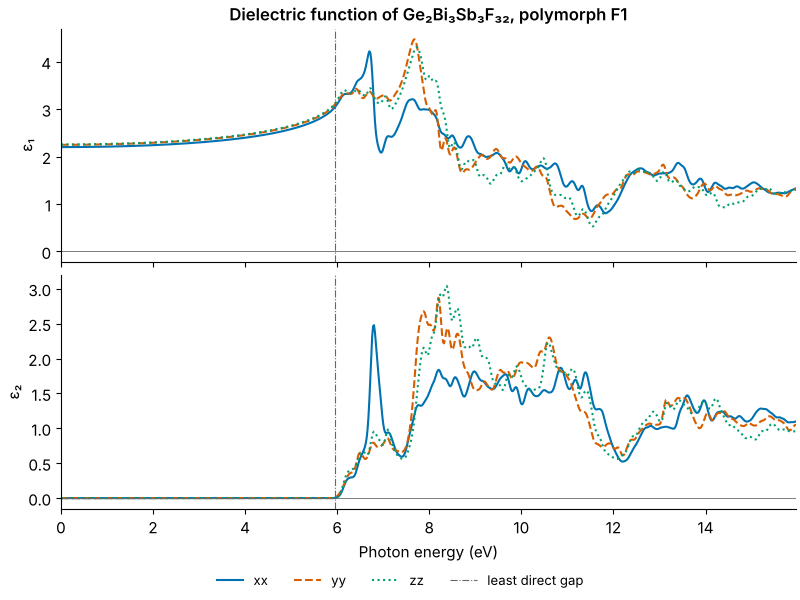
The real (top) and imaginary (bottom) diagonal parts of the dielectric tensor from independent transitions in r²SCAN+rVV10, moved up by 0.94 eV to HSE06's gap, smoothed by 0.05 eV.

The table gives the tensor that results, in the axes above, each value as a mean over 0.02 eV. The complex index is n + ik = √ε, the absorption coefficient is α = 4πk/λ, and the reflectance face on is |(√ε − 1)/(√ε + 1)|². In the table n, k and α are those of the mean of the tensor's diagonal, and R is the mean over its three principal polarisations.

| Energy (eV) | ε₁ xx | ε₁ yy | ε₁ zz | ε₁ xy | ε₁ xz | ε₁ yz | ε₂ xx | ε₂ yy | ε₂ zz | ε₂ xy | ε₂ xz | ε₂ yz | n | k | α (1/µm) | R (%) |
| --- | --- | --- | --- | --- | --- | --- | --- | --- | --- | --- | --- | --- | --- | --- | --- | --- |
| 0.0 | 2.20 | 2.25 | 2.26 | 0.01 | 0.00 | 0.00 | 0.00 | 0.00 | 0.00 | 0.00 | 0.00 | 0.00 | 1.495 | 0.000 | 0.00 | 3.9 |
| 0.5 | 2.20 | 2.25 | 2.26 | 0.01 | 0.00 | 0.00 | 0.00 | 0.00 | 0.00 | 0.00 | 0.00 | 0.00 | 1.496 | 0.000 | 0.00 | 3.9 |
| 1.0 | 2.21 | 2.26 | 2.27 | 0.01 | 0.00 | 0.00 | 0.00 | 0.00 | 0.00 | 0.00 | 0.00 | 0.00 | 1.498 | 0.000 | 0.00 | 4.0 |
| 1.5 | 2.22 | 2.27 | 2.28 | 0.01 | 0.00 | 0.00 | 0.00 | 0.00 | 0.00 | 0.00 | 0.00 | 0.00 | 1.503 | 0.000 | 0.00 | 4.0 |
| 2.0 | 2.24 | 2.29 | 2.30 | 0.01 | 0.00 | 0.00 | 0.00 | 0.00 | 0.00 | 0.00 | 0.00 | 0.00 | 1.509 | 0.000 | 0.00 | 4.1 |
| 2.5 | 2.27 | 2.32 | 2.33 | 0.01 | 0.00 | 0.00 | 0.00 | 0.00 | 0.00 | 0.00 | 0.00 | 0.00 | 1.517 | 0.000 | 0.00 | 4.2 |
| 3.0 | 2.30 | 2.35 | 2.36 | 0.01 | 0.00 | 0.00 | 0.00 | 0.00 | 0.00 | 0.00 | 0.00 | 0.00 | 1.529 | 0.000 | 0.00 | 4.4 |
| 3.5 | 2.34 | 2.40 | 2.41 | 0.01 | 0.01 | 0.00 | 0.00 | 0.00 | 0.00 | 0.00 | 0.00 | 0.00 | 1.543 | 0.000 | 0.00 | 4.6 |
| 4.0 | 2.40 | 2.45 | 2.46 | 0.01 | 0.01 | 0.00 | 0.00 | 0.00 | 0.00 | 0.00 | 0.00 | 0.00 | 1.562 | 0.000 | 0.00 | 4.8 |
| 4.5 | 2.47 | 2.53 | 2.54 | 0.01 | 0.01 | 0.00 | 0.00 | 0.00 | 0.00 | 0.00 | 0.00 | 0.00 | 1.586 | 0.000 | 0.00 | 5.1 |
| 5.0 | 2.58 | 2.64 | 2.65 | 0.02 | 0.01 | 0.01 | 0.00 | 0.00 | 0.00 | 0.00 | 0.00 | 0.00 | 1.619 | 0.000 | 0.00 | 5.6 |
| 5.1 | 2.61 | 2.66 | 2.68 | 0.02 | 0.02 | 0.01 | 0.00 | 0.00 | 0.00 | 0.00 | 0.00 | 0.00 | 1.628 | 0.000 | 0.00 | 5.7 |
| 5.2 | 2.63 | 2.69 | 2.71 | 0.02 | 0.02 | 0.01 | 0.00 | 0.00 | 0.00 | 0.00 | 0.00 | 0.00 | 1.637 | 0.000 | 0.00 | 5.8 |
| 5.3 | 2.67 | 2.73 | 2.74 | 0.02 | 0.02 | 0.02 | 0.00 | 0.00 | 0.00 | 0.00 | 0.00 | 0.00 | 1.646 | 0.000 | 0.00 | 6.0 |
| 5.4 | 2.70 | 2.76 | 2.78 | 0.02 | 0.02 | 0.02 | 0.00 | 0.00 | 0.00 | 0.00 | 0.00 | 0.00 | 1.657 | 0.000 | 0.00 | 6.1 |
| 5.5 | 2.74 | 2.80 | 2.82 | 0.02 | 0.02 | 0.02 | 0.00 | 0.00 | 0.00 | 0.00 | 0.00 | 0.00 | 1.669 | 0.000 | 0.00 | 6.3 |
| 5.6 | 2.79 | 2.84 | 2.86 | 0.02 | 0.03 | 0.03 | 0.00 | 0.00 | 0.00 | 0.00 | 0.00 | 0.00 | 1.683 | 0.000 | 0.00 | 6.5 |
| 5.7 | 2.84 | 2.90 | 2.91 | 0.02 | 0.03 | 0.03 | 0.00 | 0.00 | 0.00 | 0.00 | 0.00 | 0.00 | 1.698 | 0.000 | 0.00 | 6.7 |
| 5.8 | 2.90 | 2.96 | 2.98 | 0.02 | 0.04 | 0.04 | 0.00 | 0.00 | 0.00 | 0.00 | 0.00 | 0.00 | 1.716 | 0.000 | 0.00 | 7.0 |
| 5.9 | 2.98 | 3.04 | 3.06 | 0.02 | 0.05 | 0.06 | 0.00 | 0.00 | 0.00 | 0.00 | 0.00 | 0.00 | 1.739 | 0.000 | 0.00 | 7.3 |
| 6.0 | 3.10 | 3.17 | 3.18 | 0.02 | 0.07 | 0.09 | 0.01 | 0.01 | 0.01 | 0.00 | 0.00 | 0.00 | 1.775 | 0.002 | 0.14 | 7.8 |
| 6.1 | 3.27 | 3.28 | 3.38 | 0.02 | 0.13 | 0.15 | 0.06 | 0.10 | 0.08 | -0.01 | 0.02 | 0.03 | 1.820 | 0.023 | 1.40 | 8.5 |
| 6.2 | 3.32 | 3.36 | 3.39 | 0.04 | 0.08 | 0.13 | 0.28 | 0.30 | 0.37 | -0.03 | 0.15 | 0.16 | 1.834 | 0.086 | 5.39 | 8.8 |
| 6.3 | 3.33 | 3.30 | 3.33 | 0.09 | 0.02 | 0.06 | 0.32 | 0.40 | 0.43 | -0.04 | 0.13 | 0.19 | 1.826 | 0.105 | 6.67 | 8.7 |
| 6.4 | 3.55 | 3.49 | 3.41 | 0.11 | 0.03 | 0.07 | 0.27 | 0.34 | 0.38 | -0.01 | 0.12 | 0.15 | 1.868 | 0.088 | 5.73 | 9.3 |
| 6.5 | 3.56 | 3.19 | 3.30 | 0.11 | -0.09 | -0.12 | 0.57 | 0.67 | 0.60 | 0.02 | 0.17 | 0.22 | 1.837 | 0.167 | 10.98 | 9.1 |
| 6.6 | 3.70 | 3.20 | 3.14 | 0.04 | -0.18 | -0.12 | 0.74 | 0.48 | 0.72 | 0.03 | 0.02 | 0.10 | 1.837 | 0.176 | 11.80 | 9.1 |
| 6.7 | 4.23 | 3.37 | 3.43 | 0.11 | -0.08 | -0.08 | 1.04 | 0.65 | 0.61 | 0.03 | -0.12 | 0.11 | 1.927 | 0.198 | 13.47 | 10.4 |
| 6.8 | 2.27 | 3.12 | 3.07 | 0.03 | -0.14 | -0.17 | 2.96 | 0.85 | 1.04 | 0.24 | 0.18 | 0.15 | 1.743 | 0.464 | 31.95 | 11.0 |
| 6.9 | 2.24 | 3.25 | 3.13 | -0.14 | -0.22 | -0.13 | 2.10 | 0.74 | 0.92 | 0.21 | 0.21 | 0.14 | 1.733 | 0.362 | 25.34 | 9.7 |
| 7.0 | 2.05 | 3.28 | 3.12 | -0.09 | -0.16 | -0.16 | 0.94 | 0.77 | 0.68 | -0.05 | -0.22 | 0.00 | 1.695 | 0.235 | 16.69 | 7.4 |
| 7.1 | 2.46 | 3.14 | 3.10 | 0.07 | 0.04 | -0.08 | 1.05 | 0.99 | 1.29 | -0.13 | -0.21 | 0.05 | 1.732 | 0.320 | 23.06 | 8.5 |
| 7.2 | 2.40 | 3.22 | 2.99 | 0.12 | 0.08 | -0.05 | 0.84 | 0.69 | 0.73 | 0.06 | -0.08 | 0.02 | 1.709 | 0.220 | 16.06 | 7.5 |
| 7.3 | 2.58 | 3.35 | 3.15 | 0.09 | 0.12 | -0.07 | 0.64 | 0.69 | 0.61 | 0.08 | -0.08 | 0.02 | 1.749 | 0.184 | 13.63 | 7.8 |
| 7.4 | 2.77 | 3.56 | 3.37 | 0.05 | 0.15 | -0.03 | 0.57 | 0.64 | 0.55 | 0.09 | -0.04 | 0.07 | 1.805 | 0.163 | 12.22 | 8.5 |
| 7.5 | 3.11 | 3.87 | 3.68 | 0.10 | 0.23 | -0.02 | 0.67 | 0.71 | 0.57 | 0.08 | 0.02 | 0.11 | 1.892 | 0.172 | 13.05 | 9.8 |
| 7.6 | 3.15 | 4.27 | 3.95 | 0.14 | 0.26 | 0.05 | 1.02 | 1.08 | 0.80 | 0.21 | 0.12 | 0.15 | 1.962 | 0.247 | 19.01 | 11.1 |
| 7.7 | 3.22 | 4.62 | 4.35 | 0.10 | 0.30 | 0.05 | 1.34 | 1.88 | 1.24 | 0.39 | 0.33 | 0.34 | 2.048 | 0.362 | 28.29 | 13.0 |
| 7.8 | 2.91 | 3.79 | 4.20 | -0.25 | -0.01 | -0.17 | 1.36 | 2.71 | 1.94 | 0.51 | 0.56 | 0.70 | 1.972 | 0.508 | 40.17 | 13.5 |
| 7.9 | 3.01 | 3.15 | 3.54 | -0.33 | -0.27 | -0.81 | 1.49 | 3.01 | 2.39 | 0.00 | 0.41 | 0.59 | 1.897 | 0.606 | 48.51 | 14.1 |
| 8.0 | 3.06 | 3.29 | 4.03 | -0.13 | -0.24 | -1.06 | 1.47 | 2.42 | 1.93 | -0.15 | 0.29 | -0.01 | 1.927 | 0.504 | 40.84 | 12.8 |
| 8.1 | 2.89 | 2.72 | 3.43 | -0.01 | -0.51 | -0.68 | 1.66 | 1.99 | 2.12 | 0.11 | 0.06 | -0.41 | 1.815 | 0.529 | 43.44 | 11.5 |
| 8.2 | 2.74 | 2.90 | 3.79 | -0.27 | -0.33 | -0.28 | 2.06 | 3.99 | 3.14 | 0.68 | -0.03 | -0.45 | 1.941 | 0.789 | 65.60 | 16.3 |
| 8.3 | 2.54 | 2.35 | 3.08 | -0.56 | -0.32 | -0.10 | 1.63 | 1.78 | 2.61 | -0.16 | -0.29 | -0.44 | 1.730 | 0.580 | 48.79 | 11.1 |
| 8.4 | 2.32 | 2.34 | 2.47 | -0.31 | -0.09 | -0.27 | 1.75 | 3.00 | 3.60 | -0.22 | -0.19 | -0.57 | 1.737 | 0.802 | 68.29 | 14.3 |
| 8.5 | 2.62 | 2.25 | 2.53 | -0.22 | -0.01 | -0.27 | 1.58 | 1.85 | 2.25 | -0.32 | -0.20 | -0.29 | 1.669 | 0.566 | 48.78 | 10.3 |
| 8.6 | 2.21 | 2.06 | 2.21 | -0.05 | 0.11 | -0.28 | 1.66 | 2.42 | 2.67 | -0.33 | 0.07 | -0.60 | 1.624 | 0.692 | 60.32 | 11.7 |
| 8.7 | 2.12 | 1.52 | 1.53 | 0.16 | -0.08 | 0.26 | 1.50 | 2.04 | 2.27 | -0.19 | 0.11 | -0.47 | 1.470 | 0.660 | 58.17 | 10.6 |
| 8.8 | 2.48 | 1.83 | 2.00 | 0.02 | -0.12 | 0.15 | 1.45 | 1.84 | 2.19 | -0.10 | 0.03 | -0.53 | 1.562 | 0.584 | 52.11 | 9.9 |
| 8.9 | 2.45 | 1.73 | 1.84 | 0.11 | -0.25 | 0.31 | 1.66 | 1.60 | 2.07 | -0.01 | -0.20 | -0.27 | 1.531 | 0.580 | 52.33 | 9.5 |
| 9.0 | 2.13 | 1.90 | 2.02 | 0.02 | 0.04 | 0.22 | 1.82 | 1.50 | 2.31 | -0.08 | -0.32 | -0.13 | 1.546 | 0.608 | 55.47 | 9.8 |
| 9.1 | 2.06 | 1.99 | 1.43 | 0.00 | 0.20 | 0.25 | 1.64 | 1.48 | 2.05 | 0.02 | -0.03 | -0.12 | 1.472 | 0.585 | 53.94 | 9.2 |
| 9.2 | 1.96 | 1.88 | 1.60 | 0.03 | 0.04 | 0.19 | 1.76 | 1.83 | 2.09 | -0.14 | 0.02 | -0.24 | 1.489 | 0.636 | 59.32 | 9.9 |
| 9.3 | 2.06 | 2.00 | 1.40 | 0.17 | -0.03 | 0.18 | 1.64 | 1.65 | 2.23 | -0.06 | 0.01 | -0.08 | 1.484 | 0.621 | 58.51 | 9.8 |
| 9.4 | 2.07 | 2.16 | 1.56 | 0.13 | 0.05 | 0.26 | 1.53 | 1.54 | 1.67 | 0.12 | -0.02 | -0.05 | 1.487 | 0.531 | 50.63 | 8.3 |
| 9.5 | 2.11 | 2.13 | 1.71 | 0.11 | 0.04 | 0.18 | 1.67 | 1.85 | 1.76 | 0.10 | 0.10 | 0.10 | 1.522 | 0.578 | 55.65 | 9.1 |
| 9.6 | 1.94 | 1.83 | 1.69 | -0.08 | -0.04 | 0.12 | 1.72 | 1.78 | 1.42 | 0.11 | -0.07 | -0.04 | 1.461 | 0.561 | 54.62 | 8.3 |
| 9.7 | 1.71 | 1.89 | 1.85 | -0.05 | 0.06 | 0.03 | 1.85 | 1.96 | 1.94 | 0.22 | 0.06 | 0.16 | 1.493 | 0.642 | 63.09 | 9.9 |
| 9.8 | 1.76 | 1.92 | 1.79 | -0.20 | -0.02 | -0.03 | 1.38 | 1.61 | 1.59 | -0.01 | 0.06 | -0.08 | 1.450 | 0.526 | 52.28 | 7.6 |
| 9.9 | 1.66 | 2.02 | 1.61 | 0.02 | -0.02 | 0.06 | 1.80 | 1.89 | 2.04 | -0.02 | 0.18 | 0.02 | 1.478 | 0.646 | 64.79 | 9.9 |
| 10.0 | 1.71 | 1.83 | 1.45 | -0.09 | -0.10 | -0.01 | 1.26 | 2.02 | 1.77 | 0.09 | 0.12 | 0.02 | 1.419 | 0.593 | 60.12 | 8.6 |
| 10.1 | 1.97 | 1.81 | 1.56 | -0.10 | -0.11 | 0.00 | 1.54 | 1.97 | 1.61 | -0.05 | 0.03 | -0.09 | 1.457 | 0.586 | 60.03 | 8.7 |
| 10.2 | 1.69 | 1.72 | 1.60 | -0.05 | -0.10 | -0.06 | 1.55 | 1.89 | 1.49 | -0.03 | 0.01 | -0.02 | 1.417 | 0.581 | 60.02 | 8.3 |
| 10.3 | 1.77 | 1.75 | 1.69 | 0.04 | -0.11 | 0.08 | 1.44 | 1.76 | 1.57 | -0.06 | -0.03 | -0.16 | 1.431 | 0.556 | 58.07 | 8.0 |
| 10.4 | 1.81 | 1.71 | 1.82 | -0.06 | -0.10 | 0.09 | 1.42 | 2.13 | 1.47 | -0.02 | -0.08 | -0.11 | 1.454 | 0.576 | 60.73 | 8.5 |
| 10.5 | 1.78 | 1.59 | 2.07 | 0.00 | -0.19 | -0.03 | 1.56 | 1.96 | 1.91 | 0.01 | -0.10 | -0.04 | 1.479 | 0.613 | 65.24 | 9.4 |
| 10.6 | 1.81 | 1.23 | 1.37 | 0.01 | -0.15 | 0.42 | 1.49 | 2.26 | 2.20 | 0.06 | -0.23 | -0.36 | 1.403 | 0.707 | 75.92 | 11.0 |
| 10.7 | 1.87 | 0.84 | 1.18 | -0.02 | 0.00 | 0.40 | 1.47 | 2.22 | 1.99 | -0.01 | -0.14 | -0.14 | 1.340 | 0.707 | 76.65 | 11.2 |
| 10.8 | 1.82 | 1.00 | 1.22 | -0.10 | -0.02 | 0.25 | 1.76 | 1.81 | 1.80 | 0.03 | -0.03 | 0.08 | 1.339 | 0.669 | 73.25 | 10.0 |
| 10.9 | 1.43 | 1.09 | 1.30 | -0.01 | -0.07 | 0.17 | 1.85 | 1.74 | 1.85 | -0.11 | -0.17 | -0.13 | 1.321 | 0.688 | 75.96 | 9.9 |
| 11.0 | 1.35 | 0.85 | 1.17 | 0.08 | 0.12 | 0.48 | 1.53 | 1.70 | 1.63 | 0.06 | -0.12 | -0.04 | 1.245 | 0.651 | 72.63 | 9.7 |
| 11.1 | 1.54 | 0.69 | 1.04 | -0.02 | 0.13 | 0.34 | 1.60 | 1.65 | 1.93 | 0.10 | 0.02 | 0.25 | 1.251 | 0.689 | 77.56 | 10.5 |
| 11.2 | 1.31 | 0.70 | 0.68 | -0.02 | -0.08 | 0.23 | 1.79 | 1.37 | 1.69 | 0.06 | -0.08 | 0.32 | 1.171 | 0.690 | 78.28 | 10.3 |
| 11.3 | 1.50 | 0.81 | 0.87 | -0.12 | 0.08 | 0.25 | 1.40 | 1.18 | 1.32 | 0.01 | 0.00 | 0.26 | 1.170 | 0.556 | 63.70 | 7.4 |
| 11.4 | 1.12 | 0.74 | 0.84 | -0.15 | 0.04 | 0.08 | 2.08 | 1.31 | 1.70 | 0.13 | 0.20 | 0.55 | 1.188 | 0.715 | 82.57 | 10.2 |
| 11.5 | 0.84 | 0.67 | 0.54 | -0.15 | -0.06 | -0.15 | 1.55 | 0.98 | 1.36 | -0.17 | -0.04 | 0.40 | 1.038 | 0.626 | 72.93 | 8.8 |
| 11.6 | 0.95 | 0.86 | 0.51 | -0.06 | -0.05 | -0.18 | 1.19 | 0.75 | 0.94 | -0.11 | -0.03 | 0.19 | 1.001 | 0.478 | 56.21 | 6.0 |
| 11.7 | 0.95 | 0.98 | 0.77 | 0.01 | -0.01 | -0.17 | 1.17 | 0.76 | 0.93 | -0.09 | -0.08 | 0.11 | 1.051 | 0.453 | 53.76 | 5.0 |
| 11.8 | 0.71 | 1.21 | 0.86 | 0.04 | -0.01 | -0.20 | 1.09 | 0.72 | 0.66 | -0.11 | -0.02 | 0.05 | 1.040 | 0.396 | 47.34 | 4.3 |
| 11.9 | 0.85 | 1.25 | 1.06 | 0.06 | -0.04 | -0.12 | 0.94 | 0.78 | 0.63 | -0.06 | -0.04 | 0.02 | 1.087 | 0.360 | 43.47 | 3.3 |
| 12.0 | 0.97 | 1.19 | 1.19 | 0.06 | -0.02 | -0.06 | 0.72 | 0.71 | 0.59 | 0.00 | -0.01 | 0.02 | 1.101 | 0.307 | 37.28 | 2.4 |
| 12.1 | 1.09 | 1.39 | 1.35 | 0.01 | -0.01 | -0.06 | 0.58 | 0.87 | 0.54 | 0.06 | -0.08 | -0.05 | 1.165 | 0.285 | 34.99 | 2.3 |
| 12.2 | 1.33 | 1.43 | 1.50 | -0.03 | -0.05 | 0.01 | 0.48 | 0.48 | 0.62 | -0.02 | -0.04 | 0.05 | 1.211 | 0.218 | 26.90 | 1.9 |
| 12.3 | 1.51 | 1.64 | 1.65 | -0.03 | -0.03 | -0.03 | 0.50 | 0.67 | 0.62 | 0.00 | -0.07 | 0.04 | 1.287 | 0.233 | 29.00 | 2.6 |
| 12.4 | 1.65 | 1.53 | 1.66 | -0.03 | -0.03 | -0.06 | 0.69 | 0.87 | 0.98 | -0.06 | -0.12 | 0.14 | 1.310 | 0.324 | 40.78 | 3.8 |
| 12.5 | 1.69 | 1.69 | 1.70 | 0.01 | 0.06 | -0.11 | 0.71 | 0.83 | 0.80 | -0.10 | -0.12 | 0.01 | 1.335 | 0.293 | 37.12 | 3.6 |
| 12.6 | 1.72 | 1.64 | 1.64 | 0.06 | 0.10 | -0.08 | 0.89 | 0.96 | 1.05 | -0.12 | -0.10 | 0.01 | 1.341 | 0.360 | 46.02 | 4.5 |
| 12.7 | 1.60 | 1.63 | 1.61 | 0.10 | -0.01 | -0.08 | 1.05 | 1.05 | 1.17 | -0.05 | -0.08 | 0.05 | 1.335 | 0.409 | 52.70 | 5.0 |
| 12.8 | 1.65 | 1.62 | 1.66 | 0.07 | 0.03 | -0.08 | 1.16 | 1.18 | 1.26 | 0.13 | -0.07 | 0.04 | 1.356 | 0.443 | 57.47 | 5.6 |
| 12.9 | 1.60 | 1.67 | 1.50 | -0.01 | 0.01 | -0.23 | 0.99 | 1.09 | 1.29 | 0.01 | -0.06 | 0.00 | 1.329 | 0.422 | 55.13 | 5.2 |
| 13.0 | 1.70 | 1.67 | 1.47 | 0.04 | 0.06 | -0.17 | 0.99 | 1.03 | 1.07 | 0.04 | -0.06 | -0.05 | 1.328 | 0.388 | 51.14 | 4.7 |
| 13.1 | 1.67 | 2.08 | 1.85 | -0.02 | 0.04 | -0.26 | 0.99 | 1.28 | 1.17 | 0.05 | -0.09 | -0.21 | 1.423 | 0.402 | 53.43 | 5.7 |
| 13.2 | 1.61 | 1.42 | 1.35 | -0.04 | 0.21 | 0.13 | 0.95 | 1.22 | 1.32 | -0.09 | -0.10 | -0.03 | 1.290 | 0.451 | 60.30 | 5.5 |
| 13.3 | 1.68 | 1.53 | 1.43 | 0.09 | 0.06 | -0.11 | 0.97 | 1.30 | 1.19 | 0.03 | -0.05 | -0.14 | 1.319 | 0.437 | 58.85 | 5.3 |
| 13.4 | 1.97 | 1.46 | 1.49 | -0.09 | 0.16 | 0.03 | 1.09 | 1.50 | 1.50 | 0.02 | -0.02 | -0.24 | 1.373 | 0.498 | 67.58 | 6.9 |
| 13.5 | 1.77 | 1.45 | 1.32 | -0.02 | 0.12 | 0.15 | 1.19 | 1.38 | 1.31 | -0.06 | 0.01 | -0.24 | 1.324 | 0.488 | 66.72 | 6.3 |
| 13.6 | 1.56 | 1.17 | 1.26 | 0.08 | 0.14 | 0.28 | 1.47 | 1.31 | 1.30 | -0.08 | 0.05 | 0.06 | 1.271 | 0.535 | 73.81 | 6.9 |
| 13.7 | 1.42 | 1.08 | 1.28 | 0.03 | 0.04 | -0.01 | 1.35 | 1.20 | 1.17 | -0.01 | 0.07 | 0.07 | 1.231 | 0.504 | 69.94 | 5.9 |
| 13.8 | 1.44 | 1.17 | 1.38 | 0.02 | -0.01 | -0.04 | 1.21 | 1.07 | 1.33 | -0.01 | 0.07 | -0.05 | 1.249 | 0.481 | 67.34 | 5.6 |
| 13.9 | 1.61 | 1.40 | 1.42 | -0.07 | 0.09 | 0.01 | 1.28 | 0.97 | 1.36 | -0.07 | 0.01 | -0.07 | 1.301 | 0.462 | 65.16 | 5.6 |
| 14.0 | 1.30 | 1.53 | 1.18 | 0.10 | 0.00 | 0.14 | 1.43 | 1.20 | 1.36 | -0.10 | 0.12 | -0.03 | 1.269 | 0.524 | 74.41 | 6.6 |
| 14.1 | 1.28 | 1.21 | 1.19 | 0.14 | -0.04 | 0.06 | 1.13 | 1.20 | 1.23 | 0.09 | -0.04 | 0.13 | 1.212 | 0.490 | 70.04 | 5.6 |
| 14.2 | 1.54 | 1.48 | 1.24 | 0.04 | 0.06 | -0.06 | 1.18 | 1.16 | 1.50 | 0.09 | -0.03 | -0.02 | 1.290 | 0.496 | 71.42 | 6.1 |
| 14.3 | 1.35 | 1.27 | 0.87 | -0.05 | 0.03 | 0.03 | 1.23 | 1.25 | 1.33 | 0.07 | -0.01 | -0.12 | 1.202 | 0.527 | 76.39 | 6.4 |
| 14.4 | 1.28 | 1.28 | 0.96 | 0.01 | 0.09 | 0.06 | 1.33 | 1.34 | 1.22 | -0.01 | 0.00 | 0.01 | 1.209 | 0.536 | 78.26 | 6.5 |
| 14.5 | 1.41 | 1.16 | 1.02 | -0.07 | 0.04 | 0.03 | 1.19 | 1.19 | 0.98 | -0.02 | 0.02 | -0.02 | 1.191 | 0.471 | 69.16 | 5.2 |
| 14.6 | 1.33 | 1.22 | 0.98 | 0.03 | -0.01 | 0.07 | 1.15 | 1.24 | 1.08 | -0.02 | 0.04 | -0.03 | 1.188 | 0.487 | 72.04 | 5.5 |
| 14.7 | 1.45 | 1.21 | 1.09 | 0.01 | -0.01 | 0.11 | 1.24 | 1.11 | 0.99 | -0.02 | 0.00 | 0.00 | 1.208 | 0.460 | 68.50 | 5.1 |
| 14.8 | 1.33 | 1.25 | 1.01 | -0.05 | -0.01 | 0.05 | 1.09 | 1.02 | 0.88 | -0.06 | 0.00 | 0.06 | 1.174 | 0.425 | 63.68 | 4.3 |
| 14.9 | 1.41 | 1.37 | 1.19 | 0.05 | 0.02 | 0.06 | 1.04 | 1.05 | 0.81 | -0.10 | -0.01 | 0.05 | 1.217 | 0.398 | 60.05 | 4.1 |
| 15.0 | 1.45 | 1.25 | 1.14 | 0.11 | 0.07 | 0.04 | 1.08 | 0.99 | 0.85 | 0.01 | 0.01 | 0.07 | 1.202 | 0.406 | 61.73 | 4.2 |
| 15.1 | 1.42 | 1.29 | 1.25 | 0.11 | 0.05 | -0.03 | 1.29 | 1.02 | 0.82 | 0.05 | 0.01 | 0.09 | 1.226 | 0.425 | 65.10 | 4.6 |
| 15.2 | 1.34 | 1.34 | 1.36 | 0.07 | 0.02 | -0.02 | 1.39 | 1.17 | 1.03 | 0.07 | 0.03 | 0.09 | 1.255 | 0.476 | 73.36 | 5.5 |
| 15.3 | 1.37 | 1.35 | 1.32 | 0.06 | 0.05 | 0.00 | 1.33 | 1.13 | 0.92 | 0.09 | 0.12 | 0.03 | 1.245 | 0.453 | 70.29 | 5.1 |
| 15.4 | 1.29 | 1.26 | 1.36 | -0.01 | -0.02 | 0.01 | 1.21 | 1.17 | 1.08 | 0.06 | 0.05 | 0.10 | 1.233 | 0.468 | 73.10 | 5.3 |
| 15.5 | 1.19 | 1.15 | 1.21 | 0.00 | -0.02 | -0.13 | 1.20 | 1.12 | 1.07 | 0.11 | 0.02 | 0.08 | 1.186 | 0.476 | 74.75 | 5.3 |
| 15.6 | 1.24 | 1.20 | 1.21 | 0.01 | -0.01 | -0.12 | 1.23 | 1.19 | 0.97 | 0.10 | 0.00 | 0.01 | 1.200 | 0.471 | 74.44 | 5.2 |
| 15.7 | 1.26 | 1.23 | 1.27 | -0.04 | 0.01 | -0.04 | 1.17 | 1.11 | 1.01 | 0.05 | 0.02 | -0.04 | 1.207 | 0.455 | 72.43 | 4.9 |
| 15.8 | 1.30 | 1.20 | 1.25 | -0.02 | -0.01 | -0.08 | 1.03 | 0.91 | 0.93 | 0.04 | 0.00 | -0.01 | 1.189 | 0.404 | 64.67 | 4.0 |
| 15.9 | 1.30 | 1.33 | 1.30 | -0.04 | 0.04 | -0.11 | 1.06 | 1.01 | 0.95 | 0.06 | -0.02 | 0.01 | 1.216 | 0.414 | 66.78 | 4.4 |
| 16.0 | 1.35 | 1.30 | 1.36 | -0.05 | 0.04 | -0.12 | 1.13 | 1.06 | 0.96 | 0.05 | 0.04 | -0.11 | 1.231 | 0.426 | 69.13 | 4.6 |
| 16.5 | 1.33 | 1.28 | 1.27 | -0.10 | -0.01 | 0.06 | 1.31 | 1.22 | 1.12 | 0.00 | 0.05 | 0.02 | 1.238 | 0.491 | 82.12 | 5.7 |
| 17.0 | 1.09 | 1.09 | 1.11 | 0.00 | -0.07 | 0.04 | 1.34 | 1.21 | 1.13 | -0.01 | -0.10 | -0.10 | 1.170 | 0.525 | 90.47 | 6.1 |
| 17.5 | 0.98 | 1.20 | 1.16 | -0.05 | 0.10 | 0.11 | 1.13 | 1.18 | 1.17 | -0.03 | 0.04 | -0.06 | 1.166 | 0.498 | 88.31 | 5.7 |
| 18.0 | 1.05 | 1.01 | 1.10 | 0.01 | -0.04 | 0.03 | 0.95 | 1.03 | 1.05 | -0.01 | 0.04 | 0.04 | 1.121 | 0.451 | 82.22 | 4.6 |
| 18.5 | 1.09 | 1.18 | 1.10 | -0.06 | -0.04 | -0.01 | 0.99 | 0.97 | 0.98 | 0.01 | 0.02 | -0.01 | 1.143 | 0.428 | 80.31 | 4.3 |
| 19.0 | 1.20 | 1.13 | 1.13 | -0.03 | -0.04 | 0.00 | 1.04 | 1.13 | 1.06 | 0.01 | 0.00 | -0.03 | 1.169 | 0.461 | 88.82 | 4.9 |
| 19.5 | 1.14 | 1.06 | 1.02 | 0.04 | 0.03 | 0.02 | 1.20 | 1.16 | 1.12 | -0.06 | -0.07 | -0.02 | 1.152 | 0.503 | 99.44 | 5.7 |
| 20.0 | 1.04 | 0.99 | 1.04 | 0.04 | 0.02 | 0.06 | 1.26 | 1.25 | 1.16 | 0.00 | 0.00 | 0.00 | 1.144 | 0.534 | 108.24 | 6.3 |
| 20.5 | 0.81 | 0.86 | 0.90 | 0.05 | 0.06 | -0.02 | 1.15 | 1.13 | 1.10 | -0.01 | 0.00 | 0.05 | 1.067 | 0.529 | 109.82 | 6.3 |
| 21.0 | 0.77 | 0.77 | 0.83 | 0.00 | 0.00 | 0.00 | 1.06 | 1.14 | 1.13 | 0.03 | 0.00 | 0.02 | 1.037 | 0.535 | 113.92 | 6.5 |
| 21.5 | 0.72 | 0.70 | 0.77 | 0.01 | -0.01 | -0.04 | 1.04 | 1.05 | 1.03 | 0.07 | 0.02 | 0.02 | 1.000 | 0.520 | 113.32 | 6.3 |
| 22.0 | 0.68 | 0.56 | 0.73 | -0.05 | 0.03 | -0.01 | 1.06 | 1.02 | 1.00 | 0.01 | -0.01 | -0.07 | 0.970 | 0.530 | 118.19 | 6.8 |
| 22.5 | 0.67 | 0.60 | 0.69 | 0.02 | 0.00 | 0.02 | 0.97 | 0.94 | 1.04 | 0.01 | 0.03 | -0.04 | 0.956 | 0.514 | 117.21 | 6.5 |
| 23.0 | 0.54 | 0.55 | 0.53 | 0.00 | -0.03 | 0.03 | 0.91 | 0.91 | 0.97 | 0.01 | 0.01 | -0.07 | 0.899 | 0.518 | 120.74 | 7.2 |
| 23.5 | 0.56 | 0.56 | 0.59 | 0.03 | -0.03 | 0.04 | 0.88 | 0.83 | 0.96 | 0.01 | -0.02 | 0.00 | 0.903 | 0.493 | 117.44 | 6.6 |
| 24.0 | 0.49 | 0.56 | 0.49 | 0.02 | -0.02 | 0.04 | 0.86 | 0.86 | 0.89 | 0.03 | 0.01 | 0.03 | 0.872 | 0.499 | 121.44 | 7.1 |
| 24.5 | 0.46 | 0.54 | 0.48 | -0.01 | 0.01 | 0.02 | 0.77 | 0.80 | 0.80 | 0.03 | -0.02 | 0.01 | 0.844 | 0.468 | 116.16 | 6.7 |
| 25.0 | 0.51 | 0.51 | 0.50 | -0.01 | 0.00 | 0.03 | 0.74 | 0.77 | 0.74 | 0.01 | 0.00 | 0.03 | 0.840 | 0.445 | 112.74 | 6.2 |

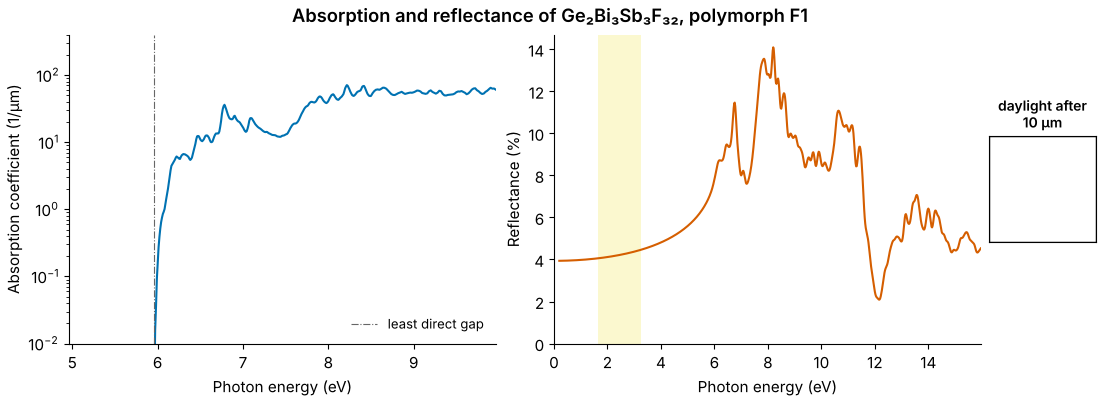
The absorption coefficient of the mean permittivity (left), and the reflectance face on as a mean over polarisations, smoothed by 0.05 eV (middle), moved up by 0.94 eV to HSE06's gap. Yellow marks the visible range. The square is the colour of daylight after 10 µm of the crystal, with no loss to reflection.

Daylight that has passed 10 µm of the crystal has the CIELAB coordinates L* 100, a* 0, b* 0, which is colourless. With no shift it has L* 100, a* 0, b* 0, which is colourless. Daylight and the eye are the CIE's standards, D65 and the observer of 1931.

These are the most prominent peaks of the mean ε₂ between bands below 16 eV, after smoothing by 0.1 eV. The shares are those of the transitions within 0.25 eV of each, by the shells on which they start and end.

| Energy (eV) | ε₂ | Largest shares |
| --- | --- | --- |
| 6.82 | 1.18 | F p → F p 33%, F p → Sb s 27% and F p → Bi p 14% |
| 8.26 | 2.36 | F p → Bi p 37%, F p → F p 25% and F p → Sb s 12% |
| 10.62 | 1.94 | F p → Bi p 36%, F p → F p 27% and F p → Sb s 11% |
| 13.54 | 1.36 | F p → F p 31%, F p → Sb p 29% and F p → Bi p 11% |

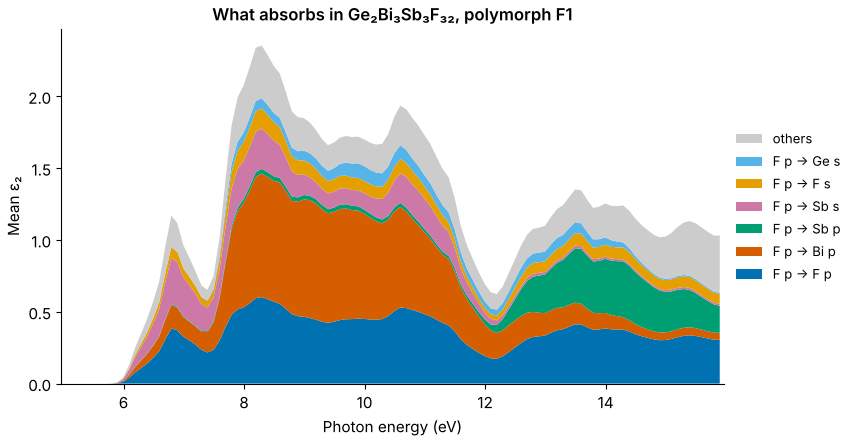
The mean ε₂, moved up by 0.94 eV to HSE06's gap, smoothed by 0.1 eV and split by the shells on which its transitions start and end. The shares are those at the coarser mesh's points, by the states' weights in the atoms' spheres.

#### Energy loss and films

A fast electron loses energy in proportion to −Im(1/ε), which peaks at a plasmon, where ε₁ passes through zero. A peak at which ε₁ stays far from zero comes from transitions between bands, and the main plasmon can lie above the range shown. Local fields, which are left out, move such peaks, and transitions above 30 eV count here only by their static part. The curve is highest near the end of its range, and isn't reliable there, since local fields can damp such a rise strongly and the calculated bands are running out.

A free-standing film of thickness d passes the share |(1 − r²) e^(iδ) / (1 − r² e^(2iδ))|² of the light, with r = (√ε − 1)/(√ε + 1) and δ = 2π √ε d/λ. The table gives it in %, for the mean permittivity.

| Wavelength (nm) | 50 nm | 200 nm | 1000 nm |
| --- | --- | --- | --- |
| 193 | 64.2 | 18.6 | 0.0 |
| 248 | 83.5 | 81.9 | 99.1 |
| 355 | 83.9 | 90.3 | 88.0 |
| 405 | 85.8 | 83.9 | 84.3 |
| 486 | 88.7 | 91.5 | 91.6 |
| 589 | 91.4 | 99.9 | 97.3 |
| 656 | 92.8 | 98.9 | 86.0 |
| 1064 | 96.9 | 85.7 | 95.2 |
| 1550 | 98.5 | 86.9 | 99.2 |
| 2500 | 99.4 | 92.6 | 94.6 |

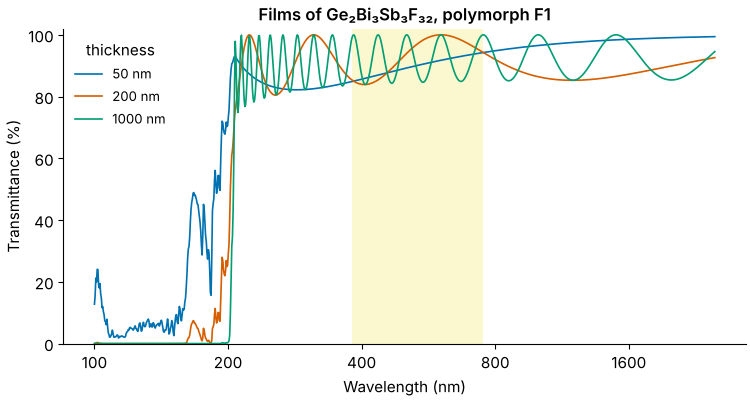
The transmittance of free-standing films of fine grains, with their interference fringes, moved up by 0.94 eV to HSE06's gap. Yellow marks the visible range.

#### Refractive index

Under the gap the principal indices are the roots of the tensor's eigenvalues, and the birefringence is the greatest less the least. The lattice's part, which lowers the index in the infrared, is left out.

| Wavelength (nm) | Least | Middle | Greatest | Mean | Birefringence |
| --- | --- | --- | --- | --- | --- |
| 248 | 1.604 | 1.623 | 1.631 | 1.619 | 0.027 |
| 355 | 1.529 | 1.548 | 1.551 | 1.543 | 0.022 |
| 405 | 1.517 | 1.535 | 1.538 | 1.530 | 0.021 |
| 486 | 1.506 | 1.523 | 1.526 | 1.518 | 0.021 |
| 589 | 1.498 | 1.515 | 1.518 | 1.511 | 0.020 |
| 656 | 1.495 | 1.512 | 1.515 | 1.507 | 0.020 |
| 1064 | 1.487 | 1.504 | 1.507 | 1.499 | 0.020 |
| 1550 | 1.485 | 1.501 | 1.505 | 1.497 | 0.020 |
| 2500 | 1.484 | 1.500 | 1.503 | 1.496 | 0.020 |
| 5000 | 1.483 | 1.499 | 1.503 | 1.495 | 0.020 |

The Abbe number is (n₅₈₉ − 1)/(n₄₈₆ − n₆₅₆) = 0.5105/0.01112 = 46. Infrared phonons and excitons, which are missing, would both lower it.

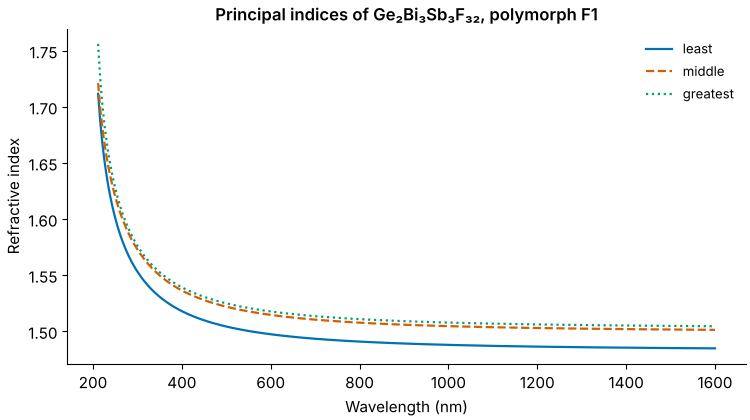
The three principal refractive indices where the crystal doesn't absorb by direct transitions, moved up by 0.94 eV to HSE06's gap. The lattice's part is left out.

Up to 4.47 eV the mean permittivity fits Sellmeier's form n² = 1.5365 + 0.6983 λ²/(λ² − 0.02174), with λ in µm, and misses by 1.6e-04 as a root mean square. From it come the group index, n − λ dn/dλ, and the dispersion of the group velocity, λ³/(2πc²) d²n/dλ². The lattice's part, which turns the dispersion negative in the infrared, is left out.

| Wavelength (nm) | Index | Group index | Dispersion (fs²/mm) |
| --- | --- | --- | --- |
| 355 | 1.543 | 1.657 | 269 |
| 405 | 1.530 | 1.611 | 205 |
| 486 | 1.518 | 1.570 | 149 |
| 589 | 1.510 | 1.543 | 112 |
| 656 | 1.507 | 1.533 | 96 |
| 1064 | 1.500 | 1.509 | 54 |
| 1550 | 1.497 | 1.501 | 36 |
| 2500 | 1.496 | 1.497 | 22 |

#### Excitons

The gap is indirect, so this is the exciton between the two band edges, and not the one that light makes directly. The band structure's run gave the edges' curvatures along x, y and z, as inverse masses in units of the free electron's: 0.215, 0.241, 0.042 for holes and 1.060, 0.352, 0.556 for electrons. Their means are 0.166 and 0.656, so the reduced mass is μ = 1/(0.166 + 0.656) = 1.217. With the electronic permittivity ε = 2.23, the hydrogen model binds an exciton by 13.606 eV × μ/ε² = 3314 meV, at a radius of 0.529 Å × ε/μ = 1.0 Å. That radius is under 8 Å, the least at which the model is trusted here, so the number only says that the exciton is tightly bound.

#### Error bars

Each value was found again from the coarser mesh's spectrum, and with the gap raised by its own error bar. Its error bar is the root of the sum of the two changes' squares. That covers the sampling of the Brillouin zone alone. The last column has each value with r²SCAN+rVV10's own gap, and so shows how much it hangs on the functional. Neither covers excitons, local fields or the lattice's motion.

|  | Finer mesh | Coarser mesh | Gap raised by its error bar | ± | With no shift |
| --- | --- | --- | --- | --- | --- |
| Mean electronic permittivity after the shift | 2.235 | 2.233 | 2.233 | 0.003 | 2.340 |
| Least principal permittivity | 2.199 | 2.196 | 2.197 | 0.003 | 2.300 |
| Greatest principal permittivity | 2.257 | 2.257 | 2.255 | 0.002 | 2.366 |
| Mean index at 589 nm | 1.5105 | 1.5100 | 1.5097 | 0.0010 | 1.5515 |
| Birefringence at 589 nm without local fields | 0.0204 | 0.0211 | 0.0203 | 0.0007 | 0.0223 |
| Abbe number | 45.9 | 46.1 | 46.1 | 0.3 | 34.8 |
| Energy at which absorption first reaches 1 per µm (eV) | 6.081 | 6.060 | 6.101 | 0.029 | 5.148 |
| Absorption 0.5 eV above the least direct gap (1/µm) | 12.23 | 7.91 | 12.22 | 4.33 | 10.56 |
| Absorption 1 eV above the least direct gap (1/µm) | 19.87 | 22.34 | 19.91 | 2.47 | 17.14 |
| Reflectance at 589 nm (%) | 4.14 | 4.13 | 4.13 | 0.01 | 4.67 |

The error bar of HSE06's gaps is the 0.0204 eV between its two meshes, and covers the mesh alone.

#### Limits

The shift rests on HSE06. Another hybrid can give another gap, which the error bars don't cover.

The exciton's radius is too small for the hydrogen model, so its binding is only a rough size.

Local fields differ between the axes, so they can change the birefringence by far more than its error bar here. A self-consistent response to a field includes them, and this spectrum doesn't.

The search for the band edges of F1-1 (P1) left out the spectrum's 2×2×2 mesh, which has a higher valence top and a lower conduction bottom. These are VASP's levels there in r²SCAN+rVV10.

```
 k-point     5 :       0.0000    0.0000    0.5000
  band No.  band energies     occupation
    173      -2.1912      2.00000
    174      -2.1811      2.00000
    175       3.1102      0.00000
    176       3.5453      0.00000
 k-point     2 :       0.5000    0.0000    0.0000
  band No.  band energies     occupation
    173      -2.2252      2.00000
    174      -2.1957      2.00000
    175       2.7695      0.00000
    176       3.1748      0.00000
```

With them the gap is 2.7695 − (-2.1811) = 4.951 eV and not 5.010, so HSE06's gap or the shift may be off by about as much.

Not in the ±: the shift is matched to the least gap, but HSE06 widens the least direct gap by more than it does that one. HSE06's own least direct gap at its few points is 6.11 eV, against 5.96 after the shift. So the spectrum probably starts about 2% too low, and the values with the shift matched to the direct gap are the likelier for the onset, colour and any solar efficiency.

VASP, HSE06's levels at its least direct gap (eV).

```
 k-point     2 :       0.5000    0.0000    0.0000
  band No.  band energies     occupation
    173      -3.3265      2.00000
    174      -3.0431      2.00000
    175       3.0624      0.00000
    176       3.4925      0.00000
gap: 3.0624 − (−3.0431) = 6.105
```

With the shift matched to that direct gap (the other values and the pictures keep the first shift).





Further known sources of error: the mesh of k-points or wave vectors; the limited number of empty bands; a numerical error that none of the above covers.

## Carrier masses of Ge2Bi3Sb3F32 (F1)

The bands are VASP's, in r²SCAN, with a Hubbard U where the polymorph has one.

The values are those of state F1-1, which stands for the polymorph.

### The bands

The cell, in Å, is the one relaxed in r²SCAN+rVV10, with 40 atoms. Tensors below are in its Cartesian frame, directions in square brackets are the nearest short multiples of its vectors, within 8°, and k-points are fractions of its reciprocal vectors.

```
    8.3585     0.0086     0.0072
    3.9876     8.2192     0.0086
    3.0905     0.2299     8.6288
```

The density was found in r²SCAN without spin–orbit coupling, in VASP, with plane waves to 500 eV on a 4×3×3 mesh. rVV10, which serves the forces, is left out.

VASP printed these iterations, with the energy, its change and the residuals:

```
       N       E                     dE             d eps       ncg     rms          rms(c)
DAV:   1    -0.480604544291E+03   -0.48060E+03   -0.62815E+00 13260   0.290E+01    0.262E+00
DAV:   2    -0.480652917978E+03   -0.48374E-01   -0.12844E+00 15555   0.127E+01    0.215E+00
DAV:   3    -0.480665896838E+03   -0.12979E-01   -0.20401E-01 15789   0.439E+00    0.182E+00
DAV:   4    -0.480667402038E+03   -0.15052E-02   -0.40518E-02 14592   0.334E+00    0.738E-01
DAV:   5    -0.480668786284E+03   -0.13842E-02   -0.13536E-02 14781   0.169E+00    0.176E-01
DAV:   6    -0.480669834753E+03   -0.10485E-02   -0.11196E-02 14871   0.710E-01    0.191E-01
DAV:   7    -0.480670033462E+03   -0.19871E-03   -0.19796E-03 10020   0.305E-01    0.210E-01
DAV:   8    -0.480669945471E+03    0.87991E-04   -0.23271E-04  6771   0.244E-01    0.271E-01
DAV:   9    -0.480670329186E+03   -0.38371E-03   -0.77346E-04  7257   0.832E-01    0.196E-01
DAV:  10    -0.480670961336E+03   -0.63215E-03   -0.98471E-04  9858   0.702E-01    0.663E-01
DAV:  11    -0.480670721561E+03    0.23977E-03   -0.26346E-04  6780   0.474E-01    0.574E-01
DAV:  12    -0.480670511292E+03    0.21027E-03   -0.18524E-04  6654   0.412E-01    0.381E-01
DAV:  13    -0.480670241767E+03    0.26953E-03   -0.24230E-04  6789   0.457E-01    0.154E-01
DAV:  14    -0.480670115757E+03    0.12601E-03   -0.20565E-04  6699   0.354E-01    0.113E-02
DAV:  15    -0.480670166109E+03   -0.50352E-04   -0.56818E-05  5466   0.143E-01    0.204E-02
DAV:  16    -0.480670178838E+03   -0.12729E-04   -0.33905E-05  5259   0.103E-01    0.240E-02
DAV:  17    -0.480670197898E+03   -0.19060E-04   -0.24090E-05  5214   0.993E-02    0.368E-02
DAV:  18    -0.480670201035E+03   -0.31377E-05   -0.18836E-05  5187   0.771E-02
   1 F= -.48067020E+03 E0= -.48067020E+03  d E =-.171339E-44
```

Transport needs the bands' slopes within a few kT of each edge, which a uniform mesh smooths over where a valley is narrow. So the levels were found on a 6×6×6 mesh, and its spacing was then halved, up to three times, wherever a band bends sharply near an edge. That gave 194 distinct k-points, 112 of them on the uniform mesh. 24 valence and 3 conduction bands come within 1.2 eV of the edges, and BoltzTraP2 fitted each by a Fourier series that reaches 96 Å in real space. The density, the levels and the fit took 2664 s on 60 CPUs (Intel Xeon).

These are the levels in eV that VASP returned at the 160 k-points that come nearest to either edge, with the nearest first. V1 is the highest valence level and C1 the lowest conduction level.

| k | V3 | V2 | V1 | C1 | C2 | C3 |
| --- | --- | --- | --- | --- | --- | --- |
| (0, 0, 0.5) | −2.2522 | −2.1837 | −2.1775 | 3.1285 | 3.5620 | 3.7483 |
| (0.417, 0.167, −0.083) | −2.3175 | −2.2169 | −2.1883 | 2.7912 | 3.2393 | 3.4852 |
| (0.417, 0.083, −0.083) | −2.3173 | −2.2165 | −2.1882 | 2.7913 | 3.2304 | 3.4948 |
| (0.5, 0, 0) | −2.3173 | −2.2180 | −2.1884 | 2.7914 | 3.1899 | 3.4717 |
| (0, 0, 0.333) | −2.2542 | −2.1845 | −2.1821 | 3.1307 | 3.5717 | 3.7259 |
| (0, 0.167, 0.333) | −2.2603 | −2.1961 | −2.1829 | 3.1664 | 3.5759 | 3.6939 |
| (0, 0.167, 0.5) | −2.2721 | −2.1962 | −2.1829 | 3.1568 | 3.5431 | 3.7063 |
| (0.5, 0.083, 0) | −2.3174 | −2.2181 | −2.1884 | 2.7931 | 3.1917 | 3.4678 |
| (0.417, 0.167, −0.167) | −2.3172 | −2.2145 | −2.1879 | 2.7935 | 3.2323 | 3.4983 |
| (0, 0.333, 0.333) | −2.2967 | −2.2098 | −2.1838 | 3.2301 | 3.5398 | 3.6292 |
| (0, 0.333, 0.5) | −2.3164 | −2.2100 | −2.1839 | 3.2226 | 3.4935 | 3.6321 |
| (0, 0.167, −0.333) | −2.2873 | −2.1992 | −2.1840 | 3.1520 | 3.5487 | 3.6769 |
| (0, 0.5, 0.333) | −2.3166 | −2.2123 | −2.1842 | 3.2653 | 3.4981 | 3.5864 |
| (0, 0.5, 0.5) | −2.3207 | −2.2125 | −2.1842 | 3.2640 | 3.4663 | 3.5903 |
| (0.167, 0, 0.5) | −2.2706 | −2.1919 | −2.1842 | 3.0574 | 3.3833 | 3.7211 |
| (0.167, 0.167, 0.5) | −2.2728 | −2.1949 | −2.1842 | 3.0352 | 3.4394 | 3.7103 |
| (0, 0.333, −0.333) | −2.3227 | −2.2100 | −2.1843 | 3.2197 | 3.5089 | 3.6101 |
| (0, 0.167, 0.167) | −2.2603 | −2.2001 | −2.1844 | 3.1810 | 3.5742 | 3.6793 |
| (0, 0.333, 0.167) | −2.2814 | −2.2103 | −2.1844 | 3.2493 | 3.5410 | 3.6542 |
| (0.167, 0, −0.333) | −2.2736 | −2.1956 | −2.1844 | 2.9928 | 3.4663 | 3.7404 |
| (0.167, 0.167, 0.333) | −2.2643 | −2.1959 | −2.1844 | 3.1155 | 3.3589 | 3.6872 |
| (0, 0.5, 0) | −2.2913 | −2.2125 | −2.1845 | 3.3099 | 3.4629 | 3.6882 |
| (0, 0.5, 0.167) | −2.3012 | −2.2124 | −2.1845 | 3.2864 | 3.4926 | 3.6394 |
| (0.167, 0.333, 0.5) | −2.3061 | −2.2076 | −2.1845 | 3.0682 | 3.4142 | 3.6720 |
| (0.167, −0.167, 0.5) | −2.3105 | −2.2056 | −2.1846 | 3.1312 | 3.2988 | 3.6786 |
| (0.167, −0.167, −0.333) | −2.2959 | −2.2075 | −2.1846 | 3.0607 | 3.3889 | 3.7126 |
| (0.167, 0.333, 0.333) | −2.2894 | −2.2069 | −2.1847 | 3.1375 | 3.3782 | 3.6470 |
| (0, 0.333, −0.167) | −2.3101 | −2.2096 | −2.1848 | 3.2406 | 3.5021 | 3.6385 |
| (0.167, 0.167, −0.333) | −2.2897 | −2.1999 | −2.1848 | 2.9803 | 3.4897 | 3.7177 |
| (0, 0.333, 0) | −2.2877 | −2.2101 | −2.1849 | 3.2656 | 3.4887 | 3.6830 |
| (0, 0, 0.167) | −2.2631 | −2.1929 | −2.1850 | 3.1397 | 3.5757 | 3.6902 |
| (0, 0.167, −0.167) | −2.2939 | −2.2017 | −2.1850 | 3.1643 | 3.5540 | 3.6593 |
| (0.5, 0.083, −0.083) | −2.3168 | −2.2168 | −2.1883 | 2.7951 | 3.1894 | 3.4694 |
| (0.167, 0.333, −0.333) | −2.3187 | −2.2104 | −2.1851 | 3.0330 | 3.4254 | 3.6783 |
| (0.167, −0.333, −0.333) | −2.3171 | −2.2134 | −2.1851 | 3.1261 | 3.3279 | 3.6652 |
| (0.167, 0, 0.333) | −2.2734 | −2.1934 | −2.1852 | 3.1245 | 3.3126 | 3.6865 |
| (0.167, 0.5, 0.5) | −2.3203 | −2.2116 | −2.1852 | 3.1314 | 3.3310 | 3.6451 |
| (0.167, −0.333, 0.5) | −2.3223 | −2.2112 | −2.1852 | 3.1857 | 3.2593 | 3.6402 |
| (0, 0.167, 0) | −2.2773 | −2.2029 | −2.1853 | 3.1845 | 3.5394 | 3.6811 |
| (0.167, 0.5, 0.333) | −2.3153 | −2.2103 | −2.1853 | 3.1699 | 3.3356 | 3.6264 |
| (0.167, 0.5, −0.333) | −2.3195 | −2.2140 | −2.1853 | 3.1097 | 3.3429 | 3.6527 |
| (0.167, −0.333, −0.167) | −2.3030 | −2.2144 | −2.1853 | 3.1013 | 3.3904 | 3.6722 |
| (0.167, −0.167, −0.167) | −2.2845 | −2.2091 | −2.1853 | 3.0302 | 3.4610 | 3.6983 |
| (0.167, 0.333, 0.167) | −2.2851 | −2.2095 | −2.1854 | 3.2127 | 3.2887 | 3.6584 |
| (0.167, −0.167, 0.333) | −2.3140 | −2.2036 | −2.1854 | 3.1657 | 3.2782 | 3.6415 |
| (0.167, 0.5, 0.167) | −2.3038 | −2.2116 | −2.1855 | 3.2096 | 3.3131 | 3.6394 |
| (0.167, −0.333, 0.333) | −2.3215 | −2.2092 | −2.1855 | 3.1871 | 3.2887 | 3.6165 |
| (0, 0, 0) | −2.2709 | −2.1978 | −2.1856 | 3.1471 | 3.5650 | 3.6820 |
| (0.167, 0.5, 0) | −2.3021 | −2.2143 | −2.1856 | 3.1801 | 3.3240 | 3.6612 |
| (0.167, 0.5, −0.167) | −2.3126 | −2.2154 | −2.1856 | 3.1251 | 3.3515 | 3.6563 |
| (0.167, −0.333, 0) | −2.3007 | −2.2124 | −2.1856 | 3.1186 | 3.3932 | 3.6648 |
| (0.167, 0, −0.167) | −2.2782 | −2.2021 | −2.1857 | 2.9732 | 3.5192 | 3.7001 |
| (0.167, −0.333, 0.167) | −2.3152 | −2.2093 | −2.1857 | 3.1548 | 3.3498 | 3.6338 |
| (0.167, 0.167, 0.167) | −2.2714 | −2.2021 | −2.1858 | 3.1299 | 3.3297 | 3.6851 |
| (0.167, 0.333, −0.167) | −2.3160 | −2.2127 | −2.1858 | 3.0513 | 3.4135 | 3.6673 |
| (0.167, 0.167, −0.167) | −2.3011 | −2.2059 | −2.1859 | 2.9779 | 3.5040 | 3.6833 |
| (0.167, 0.333, 0) | −2.2987 | −2.2126 | −2.1861 | 3.1310 | 3.3452 | 3.6698 |
| (0.167, −0.167, 0) | −2.2918 | −2.2073 | −2.1861 | 3.0505 | 3.4478 | 3.6674 |
| (0.25, 0.083, −0.25) | −2.3014 | −2.2050 | −2.1861 | 2.8847 | 3.3952 | 3.6623 |
| (0.167, 0, 0.167) | −2.2823 | −2.1985 | −2.1862 | 3.0887 | 3.3588 | 3.6750 |
| (0.167, −0.167, 0.167) | −2.3109 | −2.2038 | −2.1862 | 3.1072 | 3.3632 | 3.6443 |
| (0.25, 0.167, −0.25) | −2.3098 | −2.2066 | −2.1862 | 2.8835 | 3.4016 | 3.6512 |
| (0.5, 0.167, −0.083) | −2.3170 | −2.2170 | −2.1884 | 2.7965 | 3.1961 | 3.4643 |
| (0.167, 0.167, 0) | −2.2906 | −2.2073 | −2.1865 | 3.0381 | 3.4289 | 3.6785 |
| (0.167, 0, 0) | −2.2846 | −2.2037 | −2.1866 | 3.0107 | 3.4712 | 3.6725 |
| (0.333, 0, −0.333) | −2.3191 | −2.2080 | −2.1866 | 2.8934 | 3.2133 | 3.5579 |
| (0.25, 0.083, −0.167) | −2.3035 | −2.2080 | −2.1867 | 2.8780 | 3.4134 | 3.6416 |
| (0.25, 0.167, −0.167) | −2.3124 | −2.2096 | −2.1867 | 2.8824 | 3.4097 | 3.6309 |
| (0.333, 0.167, −0.333) | −2.3157 | −2.2070 | −2.1868 | 2.8500 | 3.2759 | 3.5720 |
| (0.333, 0.083, −0.25) | −2.3175 | −2.2095 | −2.1868 | 2.8358 | 3.2799 | 3.5770 |
| (0.333, 0.333, 0.5) | −2.3117 | −2.2076 | −2.1869 | 2.9159 | 3.2534 | 3.5253 |
| (0.333, 0.167, 0.5) | −2.3050 | −2.2033 | −2.1870 | 2.9248 | 3.2145 | 3.5353 |
| (0.333, 0.333, −0.333) | −2.3175 | −2.2110 | −2.1870 | 2.8703 | 3.2673 | 3.5514 |
| (0.333, −0.333, −0.333) | −2.3194 | −2.2139 | −2.1870 | 2.9868 | 3.1280 | 3.5224 |
| (0.333, 0.167, −0.25) | −2.3175 | −2.2098 | −2.1870 | 2.8273 | 3.2981 | 3.5725 |
| (0.333, 0, −0.167) | −2.3156 | −2.2128 | −2.1871 | 2.8385 | 3.2773 | 3.5699 |
| (0.333, 0.333, 0.333) | −2.3048 | −2.2083 | −2.1871 | 2.9866 | 3.1868 | 3.5031 |
| (0.333, 0.5, 0.5) | −2.3188 | −2.2102 | −2.1871 | 2.9444 | 3.2185 | 3.5134 |
| (0.333, −0.167, −0.333) | −2.3200 | −2.2122 | −2.1871 | 2.9643 | 3.1428 | 3.5285 |
| (0.333, 0.5, −0.333) | −2.3189 | −2.2137 | −2.1872 | 2.9352 | 3.1878 | 3.5363 |
| (0.333, −0.333, −0.167) | −2.3189 | −2.2177 | −2.1872 | 2.9483 | 3.1720 | 3.5286 |
| (0.333, −0.167, −0.167) | −2.3174 | −2.2159 | −2.1872 | 2.8960 | 3.2186 | 3.5523 |
| (0.333, 0.083, −0.167) | −2.3165 | −2.2122 | −2.1872 | 2.8207 | 3.3028 | 3.5677 |
| (0.333, 0, 0.5) | −2.3149 | −2.2039 | −2.1873 | 2.9835 | 3.1390 | 3.5021 |
| (0.333, 0.167, 0.333) | −2.2992 | −2.2040 | −2.1873 | 2.9984 | 3.1411 | 3.5091 |
| (0.333, 0.5, 0.333) | −2.3184 | −2.2102 | −2.1873 | 2.9723 | 3.2222 | 3.4823 |
| (0.333, 0.167, −0.167) | −2.3177 | −2.2127 | −2.1874 | 2.8182 | 3.3128 | 3.5583 |
| (0.333, 0.333, −0.167) | −2.3181 | −2.2155 | −2.1874 | 2.8658 | 3.2618 | 3.5369 |
| (0.333, −0.333, 0) | −2.3188 | −2.2169 | −2.1874 | 2.9350 | 3.2113 | 3.5190 |
| (0.333, 0.5, 0.167) | −2.3156 | −2.2140 | −2.1875 | 3.0033 | 3.1670 | 3.4957 |
| (0.333, 0.5, −0.167) | −2.3184 | −2.2177 | −2.1875 | 2.9453 | 3.1720 | 3.5270 |
| (0.333, −0.333, 0.5) | −2.3192 | −2.2103 | −2.1875 | 2.9883 | 3.1555 | 3.4925 |
| (0.333, 0.25, −0.167) | −2.3181 | −2.2141 | −2.1875 | 2.8337 | 3.2990 | 3.5462 |
| (0.333, 0.333, 0.167) | −2.3070 | −2.2131 | −2.1876 | 3.0059 | 3.1397 | 3.5104 |
| (0.333, 0.5, 0) | −2.3169 | −2.2179 | −2.1876 | 2.9812 | 3.1559 | 3.5125 |
| (0.333, −0.333, 0.167) | −2.3177 | −2.2125 | −2.1876 | 2.9479 | 3.2237 | 3.4948 |
| (0.417, 0, −0.25) | −2.3174 | −2.2122 | −2.1876 | 2.8465 | 3.1648 | 3.4859 |
| (0.417, 0.083, −0.333) | −2.3169 | −2.2088 | −2.1876 | 2.8570 | 3.1653 | 3.4765 |
| (0.417, 0.083, −0.25) | −2.3172 | −2.2116 | −2.1876 | 2.8228 | 3.1931 | 3.4965 |
| (0.333, −0.167, 0) | −2.3179 | −2.2150 | −2.1877 | 2.8823 | 3.2546 | 3.5347 |
| (0.333, −0.167, 0.5) | −2.3184 | −2.2080 | −2.1877 | 3.0376 | 3.0933 | 3.4753 |
| (0.417, 0.167, −0.333) | −2.3167 | −2.2089 | −2.1877 | 2.8370 | 3.1940 | 3.4878 |
| (0.417, 0.167, −0.25) | −2.3170 | −2.2116 | −2.1877 | 2.8096 | 3.2157 | 3.5002 |
| (0.417, 0.25, −0.333) | −2.3167 | −2.2099 | −2.1877 | 2.8314 | 3.2110 | 3.4888 |
| (0.417, 0.333, −0.333) | −2.3169 | −2.2111 | −2.1877 | 2.8409 | 3.2100 | 3.4813 |
| (0.333, −0.333, 0.333) | −2.3181 | −2.2094 | −2.1878 | 2.9661 | 3.2120 | 3.4710 |
| (0.333, 0.167, −0.083) | −2.3170 | −2.2147 | −2.1878 | 2.8250 | 3.3133 | 3.5376 |
| (0.417, 0, −0.167) | −2.3172 | −2.2149 | −2.1878 | 2.8172 | 3.1935 | 3.4987 |
| (0.417, 0.083, −0.167) | −2.3172 | −2.2144 | −2.1878 | 2.7999 | 3.2164 | 3.5024 |
| (0.417, 0.333, −0.417) | −2.3165 | −2.2092 | −2.1878 | 2.8597 | 3.2044 | 3.4703 |
| (0.417, −0.083, −0.25) | −2.3177 | −2.2133 | −2.1878 | 2.8733 | 3.1390 | 3.4734 |
| (0.417, −0.083, −0.167) | −2.3176 | −2.2159 | −2.1878 | 2.8391 | 3.1723 | 3.4890 |
| (0.333, 0, 0.333) | −2.3117 | −2.2034 | −2.1879 | 3.0004 | 3.1373 | 3.4725 |
| (0.333, 0.167, 0.167) | −2.3043 | −2.2099 | −2.1879 | 2.9355 | 3.1985 | 3.5100 |
| (0.333, 0.333, 0) | −2.3159 | −2.2172 | −2.1879 | 2.9164 | 3.2151 | 3.5175 |
| (0.333, −0.167, 0.167) | −2.3166 | −2.2098 | −2.1879 | 2.9196 | 3.2338 | 3.4918 |
| (0.333, 0.25, −0.083) | −2.3176 | −2.2159 | −2.1879 | 2.8466 | 3.2894 | 3.5296 |
| (0.417, 0.083, −0.417) | −2.3164 | −2.2065 | −2.1879 | 2.8980 | 3.1353 | 3.4486 |
| (0.417, 0.25, −0.417) | −2.3161 | −2.2080 | −2.1879 | 2.8592 | 3.1929 | 3.4736 |
| (0.333, 0, 0) | −2.3144 | −2.2135 | −2.1880 | 2.8445 | 3.2921 | 3.5329 |
| (0.333, 0.167, 0) | −2.3153 | −2.2149 | −2.1880 | 2.8483 | 3.2922 | 3.5215 |
| (0.417, 0, −0.083) | −2.3172 | −2.2167 | −2.1880 | 2.8025 | 3.2131 | 3.4981 |
| (0.417, 0.167, −0.417) | −2.3161 | −2.2069 | −2.1880 | 2.8721 | 3.1681 | 3.4661 |
| (0.417, 0.25, −0.167) | −2.3174 | −2.2152 | −2.1880 | 2.8024 | 3.2312 | 3.4877 |
| (0.417, −0.25, −0.083) | −2.3189 | −2.2188 | −2.1880 | 2.8592 | 3.1673 | 3.4705 |
| (0.417, −0.083, −0.083) | −2.3175 | −2.2173 | −2.1880 | 2.8190 | 3.1965 | 3.4935 |
| (0.333, 0, 0.167) | −2.3139 | −2.2080 | −2.1881 | 2.9102 | 3.2309 | 3.4929 |
| (0.333, −0.167, 0.333) | −2.3163 | −2.2067 | −2.1881 | 2.9818 | 3.1756 | 3.4532 |
| (0.5, 0.167, −0.167) | −2.3164 | −2.2145 | −2.1881 | 2.8068 | 3.1875 | 3.4631 |
| (0.5, 0.5, 0.333) | −2.3176 | −2.2119 | −2.1881 | 2.8849 | 3.1469 | 3.4337 |
| (0.417, −0.417, 0.25) | −2.3174 | −2.2128 | −2.1881 | 2.9008 | 3.1731 | 3.4429 |
| (0.417, −0.417, 0.333) | −2.3177 | −2.2107 | −2.1881 | 2.8994 | 3.1856 | 3.4362 |
| (0.417, −0.25, 0) | −2.3183 | −2.2182 | −2.1881 | 2.8474 | 3.1865 | 3.4715 |
| (0.417, −0.25, 0.083) | −2.3173 | −2.2161 | −2.1881 | 2.8477 | 3.1938 | 3.4689 |
| (0.417, −0.25, 0.167) | −2.3165 | −2.2135 | −2.1881 | 2.8578 | 3.1920 | 3.4598 |
| (0.417, −0.167, −0.083) | −2.3183 | −2.2181 | −2.1881 | 2.8376 | 3.1832 | 3.4827 |
| (0.417, −0.083, 0) | −2.3176 | −2.2169 | −2.1881 | 2.8147 | 3.2070 | 3.4883 |
| (0.5, 0.167, −0.25) | −2.3160 | −2.2116 | −2.1881 | 2.8285 | 3.1719 | 3.4506 |
| (0.5, 0, 0.167) | −2.3163 | −2.2144 | −2.1882 | 2.8234 | 3.1615 | 3.4531 |
| (0.5, 0.333, −0.167) | −2.3170 | −2.2158 | −2.1882 | 2.8319 | 3.1780 | 3.4485 |
| (0.5, 0.5, 0.5) | −2.3181 | −2.2097 | −2.1882 | 2.8756 | 3.1784 | 3.4246 |
| (0.417, 0, 0) | −2.3175 | −2.2168 | −2.1882 | 2.8040 | 3.2182 | 3.4871 |
| (0.417, −0.333, 0.25) | −2.3168 | −2.2121 | −2.1882 | 2.8824 | 3.1863 | 3.4452 |
| (0.417, −0.25, 0.25) | −2.3162 | −2.2111 | −2.1882 | 2.8746 | 3.1846 | 3.4436 |
| (0.417, −0.167, 0) | −2.3180 | −2.2176 | −2.1882 | 2.8286 | 3.1983 | 3.4821 |
| (0.417, −0.167, 0.083) | −2.3170 | −2.2155 | −2.1882 | 2.8338 | 3.1995 | 3.4747 |
| (0.417, −0.083, 0.083) | −2.3167 | −2.2149 | −2.1882 | 2.8260 | 3.2021 | 3.4748 |
| (0.5, 0, 0.083) | −2.3169 | −2.2169 | −2.1882 | 2.7997 | 3.1823 | 3.4673 |
| (0.5, 0, 0.25) | −2.3159 | −2.2114 | −2.1882 | 2.8596 | 3.1328 | 3.4295 |
| (0.5, 0.083, −0.167) | −2.3162 | −2.2142 | −2.1882 | 2.8122 | 3.1746 | 3.4609 |
| (0.5, 0.25, −0.25) | −2.3163 | −2.2123 | −2.1882 | 2.8263 | 3.1840 | 3.4528 |
| (0.5, 0.417, −0.333) | −2.3172 | −2.2116 | −2.1882 | 2.8635 | 3.1723 | 3.4351 |
| (0.5, 0.417, −0.25) | −2.3171 | −2.2139 | −2.1882 | 2.8619 | 3.1590 | 3.4406 |
| (0.5, 0.167, −0.333) | −2.3159 | −2.2092 | −2.1883 | 2.8581 | 3.1523 | 3.4286 |
| (0.5, 0.333, 0.167) | −2.3186 | −2.2172 | −2.1883 | 2.8972 | 3.0973 | 3.4353 |
| (0.5, 0.333, 0.333) | −2.3176 | −2.2115 | −2.1883 | 2.9276 | 3.0838 | 3.4308 |
| (0.5, 0.333, −0.333) | −2.3167 | −2.2110 | −2.1883 | 2.8497 | 3.1804 | 3.4394 |
| (0.5, 0.5, 0.167) | −2.3177 | −2.2170 | −2.1883 | 2.8961 | 3.1059 | 3.4381 |
| (0.417, 0, 0.083) | −2.3169 | −2.2149 | −2.1883 | 2.8217 | 3.2069 | 3.4695 |
| (0.417, 0, 0.167) | −2.3158 | −2.2119 | −2.1883 | 2.8534 | 3.1814 | 3.4471 |

BoltzTraP2 returned −2.1775 eV for the valence band's top and 2.7875 eV for the conduction band's bottom. Their difference is a gap of 4.965 eV, against 5.010 eV in the run that relaxed the cell, which had rVV10 and other settings. A semilocal gap is too narrow, and a hybrid functional widens it by mixing in exact exchange. In separate runs in our DFT code, the dielectric-dependent hybrid of r²SCAN made this state's gap 3.703 eV wider than r²SCAN did, so for transport the two sides were moved that much further apart. That matters only for carriers that heat excites across it, and leaves the masses as they are.

A series can swing between its points, so 40 further k-points beside the edges were calculated and kept out of the fit:

| k | V1 calculated | V1 fitted | C1 calculated | C1 fitted |
| --- | --- | --- | --- | --- |
| (0.005, −0.012, 0.326) | −2.1829 | −2.1824 | 3.1329 | 3.1329 |
| (−0.026, −0.009, 0.352) | −2.1816 | −2.1814 | 3.1148 | 3.1160 |
| (−0.016, 0.032, 0.286) | −2.1834 | −2.1831 | 3.1258 | 3.1271 |
| (−0.068, 0.059, 0.371) | −2.1825 | −2.1820 | 3.1001 | 3.1019 |
| (0.005, −0.012, 0.493) | −2.1776 | −2.1776 | 3.1288 | 3.1287 |
| (−0.026, −0.009, −0.481) | −2.1779 | −2.1780 | 3.1276 | 3.1270 |
| (−0.016, 0.032, 0.453) | −2.1787 | −2.1787 | 3.1276 | 3.1274 |
| (−0.068, 0.059, −0.462) | −2.1828 | −2.1816 | 3.1330 | 3.1301 |
| (0.005, 0.155, 0.326) | −2.1828 | −2.1828 | 3.1644 | 3.1640 |
| (−0.026, 0.158, 0.352) | −2.1829 | −2.1829 | 3.1540 | 3.1553 |
| (−0.016, 0.199, 0.286) | −2.1834 | −2.1834 | 3.1749 | 3.1755 |
| (−0.068, 0.226, 0.371) | −2.1836 | −2.1837 | 3.1648 | 3.1662 |
| (0.005, 0.155, 0.493) | −2.1827 | −2.1825 | 3.1520 | 3.1521 |
| (−0.026, 0.158, −0.481) | −2.1830 | −2.1831 | 3.1603 | 3.1590 |
| (−0.016, 0.199, 0.453) | −2.1830 | −2.1834 | 3.1724 | 3.1719 |
| (−0.068, 0.226, −0.462) | −2.1838 | −2.1840 | 3.1946 | 3.1921 |
| (0.005, 0.155, −0.341) | −2.1839 | −2.1838 | 3.1450 | 3.1449 |
| (−0.026, 0.158, −0.315) | −2.1841 | −2.1842 | 3.1662 | 3.1666 |
| (−0.016, 0.199, −0.38) | −2.1837 | −2.1840 | 3.1727 | 3.1717 |
| (−0.068, 0.226, −0.295) | −2.1846 | −2.1846 | 3.2068 | 3.2076 |
| (0.338, 0.155, −0.174) | −2.1874 | −2.1874 | 2.8153 | 2.8153 |
| (0.307, 0.158, −0.148) | −2.1873 | −2.1873 | 2.8340 | 2.8341 |
| (0.317, 0.199, −0.214) | −2.1871 | −2.1871 | 2.8330 | 2.8330 |
| (0.265, 0.226, −0.129) | −2.1870 | −2.1871 | 2.8878 | 2.8867 |
| (−0.495, −0.012, −0.007) | −2.1883 | −2.1884 | 2.7916 | 2.7916 |
| (0.474, −0.009, 0.019) | −2.1883 | −2.1883 | 2.7940 | 2.7939 |
| (0.484, 0.032, −0.047) | −2.1883 | −2.1883 | 2.7916 | 2.7916 |
| (0.432, 0.059, 0.038) | −2.1884 | −2.1884 | 2.8032 | 2.8033 |
| (−0.495, −0.012, 0.159) | −2.1882 | −2.1882 | 2.8181 | 2.8181 |
| (0.474, −0.009, 0.185) | −2.1883 | −2.1883 | 2.8369 | 2.8368 |
| (0.484, 0.032, 0.12) | −2.1883 | −2.1883 | 2.8141 | 2.8142 |
| (0.432, 0.059, 0.205) | −2.1884 | −2.1884 | 2.8699 | 2.8703 |
| (−0.495, 0.155, −0.007) | −2.1884 | −2.1884 | 2.7987 | 2.7987 |
| (0.474, 0.158, 0.019) | −2.1885 | −2.1884 | 2.8001 | 2.8001 |
| (0.484, 0.199, −0.047) | −2.1884 | −2.1885 | 2.7973 | 2.7973 |
| (0.432, 0.226, 0.038) | −2.1885 | −2.1885 | 2.8248 | 2.8253 |
| (−0.495, 0.155, −0.174) | −2.1882 | −2.1881 | 2.8103 | 2.8104 |
| (0.474, 0.158, −0.148) | −2.1882 | −2.1881 | 2.7959 | 2.7959 |
| (0.484, 0.199, −0.214) | −2.1880 | −2.1881 | 2.8110 | 2.8110 |
| (0.432, 0.226, −0.129) | −2.1881 | −2.1882 | 2.7958 | 2.7956 |

Over all the bands, weighted by how near each level is to its edge, the root mean square miss is 0.4 meV. The series overshoots the calculated edges by 4 meV at most.

### Valleys and band edges

A valley is a minimum of a band's distance from the gap. Minima with a barrier of under 15 meV between them count as one valley, which is placed at a point of symmetry if it holds one, and its depth is that of its lowest point. These lie within 0.3 eV of their edge. Copies are those that symmetry makes, less any that are joined in that way, and more copies or bands hold more carriers at the same energy.

| Carriers | k | Depth (eV) | Copies | Bands |
| --- | --- | --- | --- | --- |
| holes | (0, 0, 0.5) | 0.000 | 1 | 2 |
| holes | (0, 0, 0.5) | 0.073 | 1 | 1 |
| holes | (0, 0.5, 0) | 0.140 | 1 | 1 |
| holes | (0, 0, 0) | 0.180 | 1 | 1 |
| electrons | (0.5, 0, 0) | 0.000 | 1 | 1 |
| electrons | (0.5, 0, 0.5) | 0.268 | 1 | 1 |

The highest valence band is 0.01 eV wide among the calculated points, and the lowest conduction band 0.52 eV.

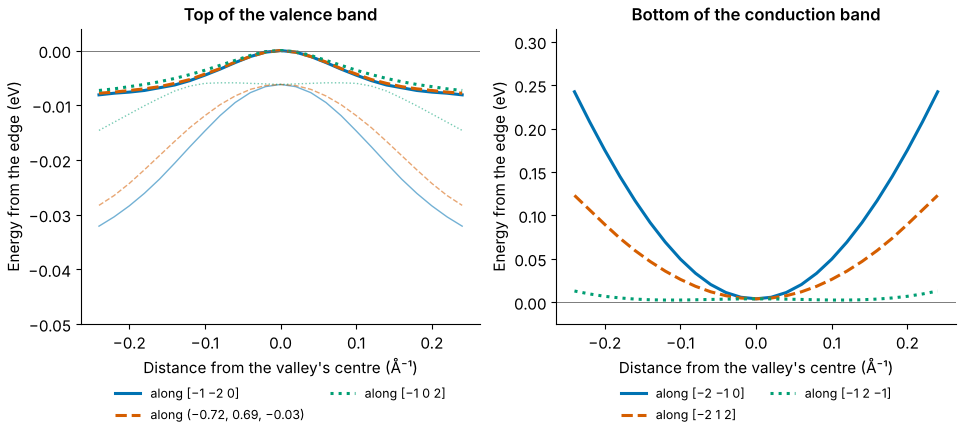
The interpolated bands of Ge2Bi3Sb3F32 (F1) near each edge, in r²SCAN, along the three principal axes of that side's conductivity. Thick lines are the band at the edge, and thin ones any of the next three that come into view. The two panels have their own scales.

The band at the holes' edge, in eV from that edge, through k = (0, 0, 0.5):

| Distance (Å⁻¹) | Along [−1 −2 0] | Along (−0.72, 0.69, −0.03) | Along [−1 0 2] |
| --- | --- | --- | --- |
| −0.24 | −0.0081 | −0.0078 | −0.0073 |
| −0.22 | −0.0078 | −0.0076 | −0.0070 |
| −0.20 | −0.0076 | −0.0073 | −0.0066 |
| −0.18 | −0.0073 | −0.0070 | −0.0062 |
| −0.16 | −0.0068 | −0.0066 | −0.0057 |
| −0.14 | −0.0063 | −0.0060 | −0.0051 |
| −0.12 | −0.0055 | −0.0053 | −0.0044 |
| −0.10 | −0.0045 | −0.0043 | −0.0036 |
| −0.08 | −0.0034 | −0.0033 | −0.0027 |
| −0.06 | −0.0022 | −0.0021 | −0.0018 |
| −0.04 | −0.0011 | −0.0011 | −0.0009 |
| −0.02 | −0.0003 | −0.0003 | −0.0002 |
| 0.00 | 0.0000 | 0.0000 | 0.0000 |
| 0.02 | −0.0003 | −0.0003 | −0.0002 |
| 0.04 | −0.0011 | −0.0011 | −0.0009 |
| 0.06 | −0.0022 | −0.0021 | −0.0018 |
| 0.08 | −0.0034 | −0.0033 | −0.0027 |
| 0.10 | −0.0045 | −0.0043 | −0.0036 |
| 0.12 | −0.0055 | −0.0053 | −0.0044 |
| 0.14 | −0.0063 | −0.0060 | −0.0051 |
| 0.16 | −0.0068 | −0.0066 | −0.0057 |
| 0.18 | −0.0073 | −0.0070 | −0.0062 |
| 0.20 | −0.0076 | −0.0073 | −0.0066 |
| 0.22 | −0.0078 | −0.0076 | −0.0070 |
| 0.24 | −0.0081 | −0.0078 | −0.0073 |

Its rise is its mean move away from the gap at ±0.04 Å⁻¹, and a parabola has m/mₑ = 3.81 eV Å² × k² over that rise. These masses are the fitted series' at this one point, and the next section's average over all the warm carriers.

| Along | Rise (meV) | Mass (mₑ) |
| --- | --- | --- |
| [−1 −2 0] | 1.10 | 5.5 |
| (−0.72, 0.69, −0.03) | 1.10 | 5.5 |
| [−1 0 2] | 0.90 | 6.8 |

The band at the electrons' edge, in eV from that edge, through k = (0.5, 0, 0):

| Distance (Å⁻¹) | Along [−2 −1 0] | Along [−2 1 2] | Along [−1 2 −1] |
| --- | --- | --- | --- |
| −0.24 | 0.2423 | 0.1230 | 0.0129 |
| −0.22 | 0.2078 | 0.1063 | 0.0095 |
| −0.20 | 0.1752 | 0.0896 | 0.0068 |
| −0.18 | 0.1449 | 0.0737 | 0.0049 |
| −0.16 | 0.1170 | 0.0595 | 0.0036 |
| −0.14 | 0.0917 | 0.0469 | 0.0028 |
| −0.12 | 0.0692 | 0.0358 | 0.0025 |
| −0.10 | 0.0496 | 0.0263 | 0.0025 |
| −0.08 | 0.0333 | 0.0183 | 0.0028 |
| −0.06 | 0.0204 | 0.0120 | 0.0032 |
| −0.04 | 0.0112 | 0.0075 | 0.0035 |
| −0.02 | 0.0057 | 0.0048 | 0.0038 |
| 0.00 | 0.0039 | 0.0039 | 0.0039 |
| 0.02 | 0.0057 | 0.0048 | 0.0038 |
| 0.04 | 0.0112 | 0.0075 | 0.0035 |
| 0.06 | 0.0204 | 0.0120 | 0.0032 |
| 0.08 | 0.0333 | 0.0183 | 0.0028 |
| 0.10 | 0.0496 | 0.0263 | 0.0025 |
| 0.12 | 0.0692 | 0.0358 | 0.0025 |
| 0.14 | 0.0917 | 0.0469 | 0.0028 |
| 0.16 | 0.1170 | 0.0595 | 0.0036 |
| 0.18 | 0.1449 | 0.0737 | 0.0049 |
| 0.20 | 0.1752 | 0.0896 | 0.0068 |
| 0.22 | 0.2078 | 0.1063 | 0.0095 |
| 0.24 | 0.2423 | 0.1230 | 0.0129 |

Its rises and masses are found in the same way.

| Along | Rise (meV) | Mass (mₑ) |
| --- | --- | --- |
| [−2 −1 0] | 7.30 | 0.84 |
| [−2 1 2] | 3.60 | 1.7 |
| [−1 2 −1] | −0.40 | bends towards the gap |

### Effective masses

The mass that counts for conduction averages over every valley and band that the carriers occupy. With one time τ between collisions, σ = ne²τ/m, so the calculated σ/τ and n give the tensor 1/m without any knowledge of τ.

For holes at 300 K, BoltzTraP2 returned these densities and conductivities, with σ/τ in 10¹⁶ S/(m s):

| Fermi level into the band (eV) | Holes per cm³ | xx | xy | xz | yy | yz | zz |
| --- | --- | --- | --- | --- | --- | --- | --- |
| −0.320 | 1.47×10¹⁶ | 0.0002 | 0.0000 | 0.0000 | 0.0002 | 0.0000 | 0.0001 |
| −0.300 | 3.20×10¹⁶ | 0.0004 | 0.0001 | 0.0000 | 0.0005 | 0.0000 | 0.0002 |
| −0.280 | 6.93×10¹⁶ | 0.0010 | 0.0002 | 0.0001 | 0.0010 | 0.0001 | 0.0004 |
| −0.260 | 1.50×10¹⁷ | 0.0021 | 0.0004 | 0.0002 | 0.0021 | 0.0002 | 0.0008 |
| −0.240 | 3.26×10¹⁷ | 0.0045 | 0.0009 | 0.0004 | 0.0046 | 0.0003 | 0.0017 |
| −0.220 | 7.06×10¹⁷ | 0.0098 | 0.0020 | 0.0009 | 0.0101 | 0.0007 | 0.0036 |
| −0.200 | 1.53×10¹⁸ | 0.0213 | 0.0044 | 0.0019 | 0.0219 | 0.0016 | 0.0079 |
| −0.180 | 3.31×10¹⁸ | 0.0461 | 0.0096 | 0.0042 | 0.0474 | 0.0035 | 0.0171 |
| −0.160 | 7.18×10¹⁸ | 0.1000 | 0.0208 | 0.0090 | 0.1027 | 0.0076 | 0.0370 |
| −0.140 | 1.55×10¹⁹ | 0.2163 | 0.0450 | 0.0195 | 0.2221 | 0.0165 | 0.0801 |
| −0.120 | 3.36×10¹⁹ | 0.4670 | 0.0971 | 0.0421 | 0.4797 | 0.0357 | 0.1730 |
| −0.100 | 7.23×10¹⁹ | 1.0041 | 0.2088 | 0.0904 | 1.0316 | 0.0769 | 0.3721 |

Between those rows, the 1.0×10¹⁷ holes per cm³ of a net doping of 10¹⁷ have this σ/τ, in the same unit:

```
    0.001388     0.000284     0.000126
    0.000284     0.001418     0.000106
    0.000126     0.000106     0.000515
```

Dividing by ne²/mₑ = 0.2818, also in that unit, gives 1/m in 1/mₑ:

```
    0.00493     0.00101     0.00045
    0.00101     0.00503     0.00038
    0.00045     0.00038     0.00183
```

Its principal masses are over 30 along [1 2 0], over 30 along (0.72, −0.69, 0.03) and over 30 along [−1 0 2]. The conductivity mass of grains side by side is their harmonic mean, 255 mₑ, which says only that the band is flat and its carriers are localised. The Fermi level lies 0.271 eV from the edge, inside the gap, where one parabolic band of free electrons would hold 7.16×10¹⁴ per cm³. The density-of-states mass is therefore (1.00×10¹⁷/7.16×10¹⁴)^(2/3) = 26.9 mₑ.

With four different tenths of the k-points left out of the fit, though never the two at the edges, the conductivity mass is 265.0, 254.5, 257.7 and 255.5. Its largest change, 11 mₑ, is taken as the error from the sampling.

For electrons at 300 K, BoltzTraP2 returned these densities and conductivities, with σ/τ in 10¹⁶ S/(m s):

| Fermi level into the band (eV) | Electrons per cm³ | xx | xy | xz | yy | yz | zz |
| --- | --- | --- | --- | --- | --- | --- | --- |
| −0.230 | 1.47×10¹⁶ | 0.0462 | 0.0090 | 0.0001 | 0.0133 | 0.0085 | 0.0188 |
| −0.210 | 3.18×10¹⁶ | 0.1001 | 0.0195 | 0.0002 | 0.0288 | 0.0184 | 0.0407 |
| −0.190 | 6.89×10¹⁶ | 0.2170 | 0.0423 | 0.0005 | 0.0624 | 0.0400 | 0.0881 |
| −0.170 | 1.49×10¹⁷ | 0.4703 | 0.0918 | 0.0011 | 0.1352 | 0.0866 | 0.1910 |
| −0.150 | 3.23×10¹⁷ | 1.0190 | 0.1987 | 0.0023 | 0.2930 | 0.1876 | 0.4137 |
| −0.130 | 7.00×10¹⁷ | 2.2057 | 0.4301 | 0.0051 | 0.6342 | 0.4061 | 0.8954 |
| −0.110 | 1.51×10¹⁸ | 4.7668 | 0.9288 | 0.0111 | 1.3703 | 0.8774 | 1.9343 |
| −0.090 | 3.26×10¹⁸ | 10.2660 | 1.9974 | 0.0246 | 2.9503 | 1.8892 | 4.1629 |
| −0.070 | 6.97×10¹⁸ | 21.9490 | 4.2574 | 0.0559 | 6.3036 | 4.0371 | 8.8865 |
| −0.050 | 1.47×10¹⁹ | 46.2349 | 8.9104 | 0.1320 | 13.2595 | 8.4944 | 18.6585 |
| −0.030 | 3.01×10¹⁹ | 94.6527 | 18.0040 | 0.3280 | 27.0619 | 17.3493 | 37.9484 |
| −0.010 | 5.89×10¹⁹ | 184.4880 | 34.2199 | 0.8475 | 52.4026 | 33.6561 | 73.0498 |

Between those rows, the 1.0×10¹⁷ electrons per cm³ of a net doping of 10¹⁷ have this σ/τ, in the same unit:

```
    0.3150     0.0615     0.0007
    0.0615     0.0906     0.0580
    0.0007     0.0580     0.1279
```

Dividing by ne²/mₑ = 0.2818, also in that unit, gives 1/m in 1/mₑ:

```
    1.118     0.218     0.003
    0.218     0.321     0.206
    0.003     0.206     0.454
```

Its principal masses are 0.85 along [2 1 0], 1.7 along [−2 1 2] and 7.2 along [−1 2 −1]. The conductivity mass of grains side by side is their harmonic mean, 1.58 mₑ. The Fermi level lies 0.180 eV from the edge, inside the gap, where one parabolic band of free electrons would hold 2.34×10¹⁶ per cm³. The density-of-states mass is therefore (1.00×10¹⁷/2.34×10¹⁶)^(2/3) = 2.63 mₑ.

With four different tenths of the k-points left out of the fit, though never the two at the edges, the conductivity mass is 1.580, 1.583, 1.589 and 1.581. Its largest change, 0.0049 mₑ, is taken as the error from the sampling. BoltzTraP2's four fits and sums, for both carriers, took 15 s on 4 CPUs (Intel Xeon).

Hotter carriers reach further from the edge, where a band is no longer a parabola and other valleys begin:

| Carriers | T (K) | Lightest | Middle | Heaviest | Conductivity mass | Density-of-states mass |
| --- | --- | --- | --- | --- | --- | --- |
| holes | 300 | over 30 | over 30 | over 30 | over 30 | 26.9 |
| holes | 600 | over 30 | over 30 | over 30 | over 30 | 17.6 |
| holes | 900 | over 30 | over 30 | over 30 | over 30 | 13.7 |
| electrons | 300 | 0.849 | 1.73 | 7.19 | 1.58 | 2.63 |
| electrons | 600 | 0.932 | 2.29 | 9.06 | 1.85 | 2.52 |
| electrons | 900 | 1.03 | 2.98 | 11.3 | 2.15 | 2.42 |

### The undoped crystal

A band holds carriers as N = 2(m kT/2πħ²)^(3/2) levels at its edge would, with m the density-of-states mass above. Heat then excites nᵢ = √(N_c N_v) exp(−E_g/2kT) of each kind. The gap is 4.965 + 3.703 = 8.668 eV, with the correction from the dielectric-dependent hybrid of r²SCAN, and is kept at its value for atoms at rest. Hybrids differ in how much exact exchange they mix in, and so in the gap. In the calculation of this polymorph's optics, HSE06 widens it by 5.952 − 5.010 = 0.942 eV. That would multiply nᵢ at 300 K by exp((3.703 − 0.942) eV/2kT), which is about 1.6×10²³, and shows how uncertain nᵢ is.

| T (K) | N_c (per cm³) | N_v (per cm³) | E_g/2kT | nᵢ (per cm³) | Fermi level above the valence top (eV) |
| --- | --- | --- | --- | --- | --- |
| 300 | 1.07×10²⁰ | 3.50×10²¹ | 167.65 | 9.52×10⁻⁵³ | 4.379 |
| 600 | 2.83×10²⁰ | 5.25×10²¹ | 83.82 | 4.81×10⁻¹⁶ | 4.409 |
| 900 | 4.92×10²⁰ | 6.63×10²¹ | 55.88 | 9.70×10⁻⁴ | 4.435 |

### The Hall effect

With one kind of carrier alone, a Hall measurement gives n/r in place of the carriers' density n. With one time between collisions, the factor r is 1 for a single parabolic band, and departs from it where bands are warped or where light and heavy carriers conduct together. The sums were taken on a mesh of 75×63×63. For each carrier, S is the sum of v²(−∂f/∂E) along an axis, in 1/mₑ, and A is that of the slopes times the band's curvature in the plane of two axes, in 1/mₑ². For a field along axis 3, r₃ = A₁₂/(S₁S₂), and likewise for the others. None is given where the carriers would have to move along an axis with a mass over 3, since they would hop. A time that changes with energy would raise r. The fit and these sums took 13 s on 16 CPUs (AMD EPYC).

For electrons, axes 1, 2 and 3 lie along [−2 −1 0], [−2 1 2] and [−1 2 −1].

| T (K) | Per cm³ | S₁ | S₂ | S₃ | A₂₃ | A₁₃ | A₁₂ | r₃ |
| --- | --- | --- | --- | --- | --- | --- | --- | --- |
| 300 | 10¹⁷ | 1.178 | 0.5763 | 0.1391 | 0.07529 | 0.1518 | 0.6720 | 0.99 |
| 300 | 10¹⁹ | 1.176 | 0.5743 | 0.1389 | 0.07498 | 0.1511 | 0.6683 | 0.99 |
| 300 | 10²⁰ | 1.158 | 0.5552 | 0.1366 | 0.07157 | 0.1429 | 0.6331 | 0.98 |
| 600 | 10¹⁷ | 1.064 | 0.4407 | 0.1158 | 0.05146 | 0.09301 | 0.4563 | 0.98 |
| 600 | 10¹⁹ | 1.062 | 0.4389 | 0.1155 | 0.05114 | 0.09223 | 0.4535 | 0.98 |
| 600 | 10²⁰ | 1.049 | 0.4226 | 0.1126 | 0.04828 | 0.08514 | 0.4277 | 0.97 |
| 900 | 10¹⁷ | 0.9540 | 0.3439 | 0.09873 | 0.03631 | 0.05498 | 0.3192 | 0.99 |
| 900 | 10¹⁹ | 0.9527 | 0.3426 | 0.09851 | 0.03611 | 0.05447 | 0.3174 | 0.99 |
| 900 | 10²⁰ | 0.9409 | 0.3313 | 0.09653 | 0.03430 | 0.04993 | 0.3010 | 0.98 |

### Limits

A mass's error bar is its largest change when a tenth of the k-points is left out of the fit. That covers the sampling alone, and not the functional or the model. Along [−1 2 −1] the electrons' mass is over 3, so their motion that way would be by hopping, and band transport's values along it aren't to be believed. Spin–orbit coupling is left out of F1-1, though heavy elements make up much of a band edge in the run that relaxed the cell, so that side's mass is uncertain. No Boltzmann mobility is given for holes. The holes' conductivity mass is over 3 electron masses, so they would go only about an atomic spacing between collisions, and band transport doesn't describe them. No Boltzmann mobility is given for electrons. It would need the static permittivity and the elastic constants of this cell from DFT. Whether the crystal can be doped is a question for its defects.
